# Simulated properties of Be3V3Cu2IO12, polymorph S2

The nominal charges in Be3V3Cu2IO12 are Be +2, V +5, Cu +2, I -1 and O -2. A structure search gave the polymorphs and their orderings their names. “The learned potential” is the interatomic potential of that search. Our DFT code, like VASP, is a plane-wave DFT code. r²SCAN+EpsX is a hybrid whose share of exact exchange is set by the crystal's calculated ε∞. These logs supplement a report on the compound, whose other calculations supply the inputs that aren't derived here.

S2, an ordered state, as relaxed in r²SCAN+rVV10 with no U, in fractional coordinates:
P1; a 8.084, b 8.185, c 9.164, α 88.1, β 89.5, γ 88.3
Be 0.902 0.737 0.510
Be 0.050 0.267 0.501
Be 0.519 0.992 0.248
Be 0.756 0.432 0.974
Be 0.216 0.592 0.997
Be 0.456 0.017 0.744
V 0.415 0.249 0.981
V 0.561 0.778 0.997
V 0.016 0.493 0.752
V 0.251 0.917 0.500
V 0.714 0.085 0.518
V 0.947 0.520 0.248
Cu 0.236 0.244 0.245
Cu 0.217 0.791 0.219
Cu 0.727 0.760 0.749
Cu 0.354 0.287 0.628
I 0.024 0.035 0.136
I 0.440 0.453 0.390
O 0.548 0.146 0.628
O 0.364 0.885 0.652
O 0.912 0.380 0.873
O 0.137 0.618 0.841
O 0.133 0.375 0.630
O 0.090 0.791 0.498
O 0.775 0.884 0.572
O 0.868 0.214 0.534
O 0.806 0.440 0.142
O 0.091 0.628 0.138
O 0.647 0.079 0.347
O 0.371 0.892 0.336
O 0.621 0.860 0.149
O 0.414 0.128 0.145
O 0.060 0.362 0.341
O 0.856 0.646 0.365
O 0.692 0.624 0.928
O 0.287 0.408 0.015
O 0.605 0.312 0.949
O 0.363 0.722 0.024
O 0.869 0.611 0.652
O 0.187 0.116 0.493
O 0.344 0.155 0.826
O 0.585 0.919 0.849
Be has 4 O at 1.57–1.69 Å; V has 4 O at 1.65–1.79 Å; Cu has 4 I/O at 1.88–2.79 Å (uncounted ones from 2.36); V–Cu contacts of 2.63 Å.
By those neighbours, no two Be share an anion; no two V share an anion; the Cu polyhedra share corners with one another and form isolated groups. All the bonds between cations and anions together form a three-dimensional network.

A calculation below may use another cell or other axes, or relax the structure again.

## Magnetism of Be3V3Cu2IO12, polymorph S2

These runs look for the magnetic ground state. They fix a Hubbard U, try several fillings of the open shells, and go on to compare spin orders where there are any to compare.

Starting structure, polymorph S2, as r²SCAN+rVV10 relaxed it
atoms  volume (Å³ an atom)
42     14.424

Our DFT code, linear response in r²SCAN+U, polymorph S2, in a first state, with U in = Cu 4.0 eV, cell repeated 1×1×1
Crystal: 42 atoms, lattice volume = 605.801 Å³
Cu (atom 36 and its equivalents): n₀ = 9.4193, χ₀ = -0.1328 eV⁻¹, χ = -0.0890 eV⁻¹, U = 3.712 eV
Cu (atom 37 and its equivalents): n₀ = 9.3741, χ₀ = -0.1374 eV⁻¹, χ = -0.0913 eV⁻¹, U = 3.677 eV
Cu (atom 38 and its equivalents): n₀ = 9.2755, χ₀ = -0.0883 eV⁻¹, χ = -0.0688 eV⁻¹, U = 3.223 eV
Cu (atom 39 and its equivalents): n₀ = 9.3377, χ₀ = -0.1196 eV⁻¹, χ = -0.0844 eV⁻¹, U = 3.485 eV

Our DFT code, linear response in r²SCAN+U, polymorph S2, in the lowest state of the search below, with U in = Cu 3.52 eV, cell repeated 1×1×1
Crystal: 42 atoms, lattice volume = 605.801 Å³
Cu (atom 36 and its equivalents): n₀ = 9.4203, χ₀ = -0.1339 eV⁻¹, χ = -0.0893 eV⁻¹, U = 3.726 eV
Cu (atom 37 and its equivalents): n₀ = 9.3775, χ₀ = -0.1392 eV⁻¹, χ = -0.0918 eV⁻¹, U = 3.708 eV
Cu (atom 38 and its equivalents): n₀ = 9.2787, χ₀ = -0.0903 eV⁻¹, χ = -0.0697 eV⁻¹, U = 3.281 eV
Cu (atom 39 and its equivalents): n₀ = 9.3416, χ₀ = -0.1218 eV⁻¹, χ = -0.0852 eV⁻¹, U = 3.526 eV

U by element, polymorph S2. The U used comes from the state before the last search, as the mean over that element's sites, and the last column is how far it moves when recalculated in that search's lowest state
element  U used (eV)  from             change (eV)
Cu       3.52         linear response  0.04

Occupation-matrix control in r²SCAN+U, polymorph S2, Cu with 9 electrons: 5 of 5 starts converged, and the lowest 5 end within 1 meV an ion of each other
above lowest (eV an ion)  gap (eV)  moments (μB)
0.0000                    1.11      Cu |m| 0.56 to 0.68 I +0.21,+0.17

Our DFT code, U-ramping in r²SCAN+U, polymorph S2 (some columns)
ramp step   1: up U = 0.0000 eV  F+E_penalty+E_count = -73318.01142045 eV  (n_scf = 27, accepted)
ramp step   2: up U = 0.2500 eV  F+E_penalty+E_count = -73317.84353263 eV  (n_scf = 12, accepted)
ramp step   3: up U = 0.5000 eV  F+E_penalty+E_count = -73317.67702878 eV  (n_scf = 12, accepted)
ramp step   4: up U = 1.0000 eV  F+E_penalty+E_count = -73317.34795493 eV  (n_scf = 13, accepted)
ramp step   5: up U = 1.5000 eV  F+E_penalty+E_count = -73317.02380698 eV  (n_scf = 13, accepted)
ramp step   6: up U = 2.2500 eV  F+E_penalty+E_count = -73316.54611794 eV  (n_scf = 14, accepted)
ramp step   7: up U = 3.0000 eV  F+E_penalty+E_count = -73316.07790552 eV  (n_scf = 14, accepted)
ramp step   8: up U = 3.5200 eV  F+E_penalty+E_count = -73315.75849715 eV  (n_scf = 13, accepted)

The routes to the ground state at that U, polymorph S2. Each is named for its start, which the run is free to leave. The fillings tried have the nominal charge's count of electrons, or one within an electron of it. Where none of them beat the state that the search began with, an element's lowest filling is that state's
route                          E (eV)        gap (eV)  moments (μB)
lowest of all                  -73315.7585   1.111     Cu +0.56,+0.58,+0.68,+0.62 I +0.21,+0.17
each element's lowest filling  -73315.75849  1.111     Cu +0.56,+0.58,+0.68,+0.62 I +0.21,+0.17
Our code's search              -73315.7585   1.112     Cu +0.56,+0.58,+0.68,+0.62 I +0.21,+0.17
U-ramping                      -73315.7585   1.111     Cu +0.56,+0.58,+0.68,+0.62 I +0.21,+0.17

The state that goes on, after relaxation of the cell and atoms in r²SCAN+U+D4, polymorph S2
state      atoms  volume (Å³ an atom)  space group  E (eV)        gap (eV)  moments (μB)
filling 1  42     14.502               P1           -73318.75521  1.101     Cu +0.56,+0.58,+0.68,+0.63 I +0.21,+0.17

The primitive cell to which the supercells and wavevectors below refer, and its spins, polymorph S2
a =   8.1032   0.0152  -0.0050  (Å; length 8.103)
b =   0.2324   8.2071   0.0090  (Å; length 8.210)
c =   0.0886   0.2738   9.1595  (Å; length 9.164)
element  fractional position   moment (μB)
Cu       0.2366 0.2451 0.2462  +0.56
Cu       0.2169 0.7915 0.2189  +0.58
Cu       0.7281 0.7610 0.7481  +0.68
Cu       0.3547 0.2866 0.6274  +0.63

Collinear spin orders in r²SCAN+U, polymorph S2: the lowest 14 of 34, each against parallel spins in its own supercell (rows of the matrix on the primitive cell)
supercell    spins     above parallel (meV a primitive cell)  gap (eV)
100/010/002  uuuudddd  -0.002                                 1.12
200/010/001  uuuudddd  0.194                                  1.13
101/010/002  uuuudddd  0.373                                  1.14
100/011/002  udduduud  1.202                                  1.16
100/010/001  uudu      2.105                                  1.12
100/020/001  uduududd  2.315                                  1.16
101/011/002  uduududd  2.841                                  1.17
100/010/001  uudd      7.888                                  1.14
200/010/001  uuuddddu  9.606                                  1.16
100/011/002  ududdudu  9.623                                  1.16
100/010/001  uuud      9.849                                  1.14
100/020/001  ududdudu  10.157                                 1.14
100/011/002  udddduuu  11.442                                 1.16
100/020/001  udddduuu  11.461                                 1.14

The order that is called the lowest from here on, polymorph S2
uuuu in 100/010/001
It lies 0.002 meV a primitive cell above uuuudddd in 100/010/002, and is taken because a near-tie goes to the earlier supercell in a fixed list, and to parallel spins.

Heisenberg fit, E = −Σ J s·s′ over pairs of unit spins within 7.0 Å, polymorph S2: 34 orders, rms energy 19.478 meV, rms miss of an order that is left out 0.263 meV
pair   distance (Å)  pairs a cell  J (meV)  error (meV)
Cu–Cu  3.66–3.66     1             4.175    0.034
Cu–Cu  3.75–3.75     1             9.319    0.033
Cu–Cu  4.48–4.48     1             0.673    0.034
Cu–Cu  5.16–5.16     1             0.041    0.035
Cu–Cu  5.29–5.29     1             0.880    0.034
Cu–Cu  5.59–5.59     1             -0.300   0.038
Cu–Cu  5.74–5.75     2             0.038    0.022
Cu–Cu  5.90–5.90     1             -0.047   0.034
Cu–Cu  5.96–5.96     1             0.062    0.034
Cu–Cu  6.24–6.24     1             -0.020   0.034
Cu–Cu  6.40–6.42     2             0.049    0.023
Cu–Cu  6.78–6.78     1             0.036    0.037
Cu–Cu  6.82–6.82     1             0.004    0.033
Cu–Cu  6.99–6.99     1             -0.081   0.034

Our DFT code, HSE06, polymorph S2, the lowest order, run in supercell 100/010/002
Crystal: 84 atoms, lattice volume = 1218.185 Å³
Magnetization: 8.0000 μB (348.0000 up, 340.0000 down)
Absolute magnetization: 9.0331 μB (∫|ρ↑−ρ↓|, with the PAW one-centre terms)
E sigma→0 (E₀):  -146389.270773 eV

Our DFT code, HSE06, polymorph S2, a rival (uuuudddd in 100/010/002), run in supercell 100/010/002
Crystal: 84 atoms, lattice volume = 1218.185 Å³
Magnetization: 0.0000 μB (344.0000 up, 344.0000 down)
Absolute magnetization: 8.9936 μB (∫|ρ↑−ρ↓|, with the PAW one-centre terms)
E sigma→0 (E₀):  -146389.270662 eV

That rival above the lowest order, polymorph S2. It is the closest among the orders that fit one supercell with the lowest, kept their moments before the hybrid and differ from it in the fitted pairs' alignments. The hybrid's difference is rounded to a hundredth of a meV
functional  meV a primitive cell
r²SCAN+U    -0.002
HSE06       0.060

The lowest order after its own relaxation in r²SCAN+U+D4, polymorph S2
state         atoms  volume (Å³ an atom)  space group  E (eV)        gap (eV)  moments (μB)
lowest order  42     14.502               P1           -73318.75521  1.101     Cu +0.56,+0.58,+0.68,+0.63 I +0.21,+0.17



Our DFT code, the lowest of the runs with spin–orbit coupling, polymorph S2. Fully relativistic potentials give this energy a zero of its own.
r²SCAN+U gives a shell that isn't half full too little orbital moment, in an f shell by several times, so its orbital and total moments here are unreliable
Magnetization: |M| = 3.9510 μB,  M = (+2.5152, +2.8675, +1.0305) μB
E sigma→0 (E₀):  -73279.024377 eV
--- Hubbard shell moments (per corrected site; Tr N in electrons; μ in μ_B) ---
  shell 0 (Cu): Tr N=9.4306  μ_S=(+0.3216, +0.3673, +0.1325)  μ_L=(+0.0253, +0.0301, +0.0084)  μ=(+0.3469, +0.3974, +0.1410)
  shell 1 (Cu): Tr N=9.3876  μ_S=(+0.3409, +0.3884, +0.1392)  μ_L=(-0.0021, +0.0037, -0.0126)  μ=(+0.3388, +0.3921, +0.1266)
  shell 2 (Cu): Tr N=9.2792  μ_S=(+0.4013, +0.4567, +0.1640)  μ_L=(+0.0542, +0.0376, +0.0276)  μ=(+0.4554, +0.4944, +0.1916)
  shell 3 (Cu): Tr N=9.3500  μ_S=(+0.3664, +0.4169, +0.1487)  μ_L=(+0.0302, +0.0499, +0.0215)  μ=(+0.3966, +0.4669, +0.1702)

Our DFT code, high-frequency dielectric tensor by linear response in HSE06, polymorph S2, and the hybrid's share of exact exchange
  3.450   -0.024   -0.003
 -0.024    3.662    0.017
 -0.003    0.017    3.614
3 / trace = 3 / 10.726 = 0.28
Our DFT code warned that the k-mesh looks too coarse for this response.

On the structure relaxed in r2SCAN+EpsX+D4, polymorph S2 (42 atoms, P1, 14.322 Å³ an atom). The gaps are between the points of a coarse k-mesh, and so are upper limits
method and order              E (eV)        gap (eV)  net moment (μB)  moments (μB)
r2SCAN+EpsX+D4, lowest order  -73287.83457  3.74      4.0              Cu +0.72,+0.74,+0.77,+0.75 I +0.13,+0.11
HSE06+D4, lowest order        -73201.13612  2.177     4.0              Cu +0.64,+0.66,+0.72,+0.69 I +0.17,+0.13

The lowest order's own cell after that relaxation, and its moments over 0.3 μB, polymorph S2
a =   8.0547   0.0102   0.0080  (Å; length 8.055)
b =   0.2260   8.2235  -0.0139  (Å; length 8.227)
c =   0.1024   0.2484   9.0811  (Å; length 9.085)
element  fractional position   moment (μB)
Cu       0.2351 0.2450 0.2468  +0.72
Cu       0.2138 0.7948 0.2139  +0.74
Cu       0.7291 0.7608 0.7479  +0.77
Cu       0.3553 0.2838 0.6288  +0.76

### Limits

An order is the lowest only among the collinear ones that were tried, and on the one state of the open shells that they started from. Any temperature is for classical spins with fitted couplings. For an open f shell that isn't half filled, those leave out the shell's large anisotropy, and the temperature is no prediction.

## Charges and bonding of Be3V3Cu2IO12 in polymorph S2

It is one ordered structure, in space group P1.

Bader's analysis divides space at the surfaces across which the electron density has no gradient, so that each nucleus has a basin. The basins were found in the density of all electrons, rebuilt from the projector-augmented waves, with the weights of Yu and Trinkle in critic2. The smooth valence density was then added up in them, since a grid can't resolve the cusps at the nuclei.

The cell has 42 atoms, and these vectors in Å, which fix the axes x, y and z and all fractional coordinates: a₁ = (8.0841, 0.0108, -0.0030); a₂ = (0.2275, 8.1822, 0.0197); a₃ = (0.0904, 0.2847, 9.1596). The density is that of r²SCAN+rVV10 in VASP at 600 eV, on a 2×2×2 mesh of k-points, and is tabulated on a grid of 120×120×144 points. A Hubbard U − J of 3.4 eV on the d shell of Cu is added, as calculated in VASP for this composition, chosen within the range tried to match HSE06's moment, and the structure is kept as it was relaxed, without a U and with the relaxation's own spins. The spins are in the lowest collinear order that was found for a cell of 42 atoms, with all parallel.

```
       N       E                     dE             d eps       ncg     rms          rms(c)
DAV:   1     0.995613469298E+04    0.99561E+04   -0.14595E+05  7232   0.248E+03
DAV:   2     0.231132620301E+04   -0.76448E+04   -0.71922E+04  8184   0.118E+03
DAV:   3     0.115858377453E+03   -0.21955E+04   -0.20373E+04 11984   0.826E+02
DAV:   4    -0.494357370951E+03   -0.61022E+03   -0.55544E+03 13028   0.565E+02
DAV:   5    -0.628691309166E+03   -0.13433E+03   -0.12935E+03 13040   0.340E+02
DAV:   6    -0.648824121933E+03   -0.20133E+02   -0.19879E+02 13008   0.135E+02    0.677E+01
DAV:   7    -0.447378251660E+03    0.20145E+03   -0.12151E+02 11736   0.167E+02    0.380E+01
DAV:   8    -0.448704504074E+03   -0.13263E+01   -0.17720E+02 12608   0.124E+02    0.460E+01
DAV:   9    -0.437681555878E+03    0.11023E+02   -0.37009E+01 12600   0.867E+01    0.314E+01
DAV:  10    -0.437201417896E+03    0.48014E+00   -0.44896E+00 12584   0.160E+01    0.304E+01
DAV:  11    -0.437127059601E+03    0.74358E-01   -0.24012E+00 12408   0.172E+01    0.221E+01
DAV:  12    -0.442246807584E+03   -0.51197E+01   -0.24638E+01 12176   0.519E+01    0.296E+01
DAV:  13    -0.436602046384E+03    0.56448E+01   -0.13213E+01 12496   0.354E+01    0.133E+01
DAV:  14    -0.436545487951E+03    0.56558E-01   -0.17117E+00 12912   0.115E+01    0.896E+00
DAV:  15    -0.436410920017E+03    0.13457E+00   -0.52396E-01 12360   0.705E+00    0.683E+00
DAV:  16    -0.436475335409E+03   -0.64415E-01   -0.70127E-02 11944   0.450E+00    0.595E+00
DAV:  17    -0.436292246637E+03    0.18309E+00   -0.97457E-01 12328   0.713E+00    0.753E-01
DAV:  18    -0.436296305941E+03   -0.40593E-02   -0.12179E-01 12464   0.343E+00    0.903E-01
DAV:  19    -0.436295497878E+03    0.80806E-03   -0.14922E-02 12768   0.127E+00    0.620E-01
DAV:  20    -0.436294334978E+03    0.11629E-02   -0.75791E-03 12424   0.772E-01    0.342E-01
DAV:  21    -0.436294552612E+03   -0.21763E-03   -0.10088E-03 12624   0.650E-01    0.211E-01
DAV:  22    -0.436294790540E+03   -0.23793E-03   -0.26445E-04 10512   0.249E-01    0.176E-01
DAV:  23    -0.436294561876E+03    0.22866E-03   -0.61048E-04 11776   0.350E-01    0.387E-02
DAV:  24    -0.436294549207E+03    0.12669E-04   -0.16981E-04 10256   0.167E-01    0.245E-02
DAV:  25    -0.436294554101E+03   -0.48939E-05   -0.18698E-05  5024   0.946E-02
   1 F= -.43629455E+03 E0= -.43629455E+03  d E =-.987961E-90  mag=     4.0000
```

This is critic2's table, with the atoms in order of atomic number. Volumes are in bohr³, each of 0.14818 Å³. The last column has the valence electrons in each basin, and the columns cp, ncp and mult, which label the sites, aren't used. Nor are Pop and Lap, the sums of the whole density and its Laplacian, which the cusps spoil.

```
* Integrated atomic properties
# Integrable properties 1 to 4
# Id   cp   ncp   Name  Z   mult     Volume            Pop             Lap          electrons
  1    1    1      Be   4   --   9.76174325E+00  2.23688409E+00  1.54056578E-02  2.55580580E-01
  2    2    2      Be   4   --   9.57401692E+00  2.25082589E+00  7.52635726E-04  2.56352669E-01
  3    3    3      Be   4   --   9.60885685E+00  2.23915359E+00  1.74583948E-02  2.53619279E-01
  4    4    4      Be   4   --   9.66513949E+00  2.23665562E+00  1.42202898E-02  2.53354873E-01
  5    5    5      Be   4   --   9.55427000E+00  2.24133614E+00  4.50777087E-03  2.56225980E-01
  6    6    6      Be   4   --   9.35131206E+00  2.24727115E+00  1.97227900E-02  2.61269642E-01
  7    7    7      O    8   --   1.00970316E+02  9.16569333E+00 -5.38506802E-02  7.20516716E+00
  8    8    8      O    8   --   1.33739297E+02  9.15040819E+00 -9.38441124E-02  7.13216948E+00
  9    9    9      O    8   --   1.29750057E+02  9.05117802E+00  4.72554326E-02  7.08812935E+00
  10   10   10     O    8   --   1.36169767E+02  9.11524940E+00  2.41698418E-02  7.11826421E+00
  11   11   11     O    8   --   1.03153603E+02  9.28856106E+00 -2.85186543E-02  7.21419018E+00
  12   12   12     O    8   --   1.17779839E+02  9.21924706E+00 -3.26173433E-01  7.16204357E+00
  13   13   13     O    8   --   1.17036803E+02  9.27771838E+00  7.13083816E-02  7.21836269E+00
  14   14   14     O    8   --   1.34887731E+02  9.16115449E+00 -1.86325200E-03  7.14510149E+00
  15   15   15     O    8   --   1.19774578E+02  9.07536366E+00 -4.17336273E-02  7.09982507E+00
  16   16   16     O    8   --   9.98502182E+01  9.23101246E+00 -7.21224293E-02  7.21964310E+00
  17   17   17     O    8   --   1.15811701E+02  9.07574345E+00  7.21982974E-02  7.10813235E+00
  18   18   18     O    8   --   9.76274430E+01  9.20647904E+00  1.04918927E-01  7.23302399E+00
  19   19   19     O    8   --   1.19076854E+02  9.01864217E+00 -6.71499869E-02  7.05671955E+00
  20   20   20     O    8   --   9.53215148E+01  9.19886169E+00  1.89972325E-01  7.21935810E+00
  21   21   21     O    8   --   9.28176019E+01  9.20344731E+00  1.33177908E-01  7.21986654E+00
  22   22   22     O    8   --   1.21393814E+02  9.05342271E+00 -1.94785467E-02  7.09991721E+00
  23   23   23     O    8   --   1.12760430E+02  9.20173229E+00 -4.67182175E-02  7.17990655E+00
  24   24   24     O    8   --   1.05906374E+02  9.14829217E+00 -3.23668355E-02  7.14965406E+00
  25   25   25     O    8   --   1.31344652E+02  9.03420505E+00 -2.43942548E-01  7.08225367E+00
  26   26   26     O    8   --   1.11937231E+02  9.10859715E+00 -1.46979210E-01  7.15797761E+00
  27   27   27     O    8   --   1.07636379E+02  9.19160118E+00 -7.48021824E-02  7.19066024E+00
  28   28   28     O    8   --   9.91332934E+01  9.20172710E+00 -1.08817042E+00  7.19107223E+00
  29   29   29     O    8   --   1.16933949E+02  9.20048317E+00  3.77743405E-02  7.21086554E+00
  30   30   30     O    8   --   1.10656494E+02  9.20366881E+00 -7.63872523E-02  7.21296665E+00
  31   31   31     V    23  --   5.21819668E+01  2.12071019E+01  3.11965845E-01  1.07469594E+01
  32   32   32     V    23  --   5.38602201E+01  1.97631004E+01  8.65585164E-02  1.07558721E+01
  33   33   33     V    23  --   5.14510123E+01  2.18039393E+01 -5.02133849E-03  1.07421249E+01
  34   34   34     V    23  --   5.28438033E+01  2.71948023E+01  1.33730688E+00  1.07455182E+01
  35   35   35     V    23  --   5.28460742E+01  2.00453913E+01  1.96706765E-01  1.07213918E+01
  36   36   36     V    23  --   5.27537439E+01  1.97137584E+01  1.71776613E-02  1.07385054E+01
  37   37   37     Cu   29  --   7.43607040E+01  2.68303987E+01 -2.56415434E-03  1.79674120E+01
  38   38   38     Cu   29  --   7.75392764E+01  2.78884002E+01 -8.74974874E-02  1.79266646E+01
  39   39   39     Cu   29  --   1.00673718E+02  2.82369691E+01  9.01141259E-02  1.77606209E+01
  40   40   40     Cu   29  --   8.92034432E+01  2.63537248E+01 -1.91967003E-02  1.78606978E+01
  41   41   41     I    53  --   3.29112990E+02  5.21288908E+01 -9.96089518E-02  7.25948355E+00
  42   42   42     I    53  --   3.12334890E+02  5.15467020E+01 -1.64682770E-01  7.32307630E+00
------------------------------------------------------------------------------------------------
  Sum                            4.08814712E+03  5.75947795E+02 -1.18497157E-11  3.24000000E+02
```

critic2 took 6.8 s, reading the grids included, with 16 threads (AMD EPYC).

The basins hold 324.000 of the cell's 324 valence electrons, and fill 605.80 of its 605.80 Å³. An atom's charge is the valence count that the calculation gives it, less the electrons N in its basin. Its radius is that of a sphere of the basin's volume.

The moments are sums of VASP's spin density in soft-edged spheres round the atoms, as large as can be without overlapping (radii Cu 0.85 Å, I 1.18 Å). They miss the spin between the spheres, so they can lie below VASP's projected moments.

| Site | Atoms | Fractional position | Valence | N | Charge (e) | Volume (Å³) | Radius (Å) | Moment in a sphere (μB) |
| --- | --- | --- | --- | --- | --- | --- | --- | --- |
| Be1 | 1 | 0.902 0.737 0.510 | 2 | 0.256 | +1.744 | 1.45 | 0.70 | 0.00 |
| Be2 | 1 | 0.050 0.267 0.501 | 2 | 0.256 | +1.744 | 1.42 | 0.70 | 0.00 |
| Be3 | 1 | 0.519 0.992 0.248 | 2 | 0.254 | +1.746 | 1.42 | 0.70 | 0.00 |
| Be4 | 1 | 0.756 0.432 0.974 | 2 | 0.253 | +1.747 | 1.43 | 0.70 | 0.00 |
| Be5 | 1 | 0.216 0.592 0.997 | 2 | 0.256 | +1.744 | 1.42 | 0.70 | 0.00 |
| Be6 | 1 | 0.456 0.017 0.744 | 2 | 0.261 | +1.739 | 1.39 | 0.69 | 0.00 |
| V1 | 1 | 0.415 0.249 0.981 | 13 | 10.747 | +2.253 | 7.73 | 1.23 | 0.00 |
| V2 | 1 | 0.561 0.778 0.997 | 13 | 10.756 | +2.244 | 7.98 | 1.24 | -0.01 |
| V3 | 1 | 0.016 0.493 0.752 | 13 | 10.742 | +2.258 | 7.62 | 1.22 | +0.01 |
| V4 | 1 | 0.251 0.917 0.500 | 13 | 10.745 | +2.255 | 7.83 | 1.23 | -0.01 |
| V5 | 1 | 0.714 0.085 0.518 | 13 | 10.721 | +2.279 | 7.83 | 1.23 | +0.02 |
| V6 | 1 | 0.947 0.520 0.248 | 13 | 10.739 | +2.261 | 7.82 | 1.23 | +0.02 |
| Cu1 | 1 | 0.236 0.244 0.245 | 19 | 17.967 | +1.033 | 11.02 | 1.38 | +0.63 |
| Cu2 | 1 | 0.217 0.791 0.219 | 19 | 17.927 | +1.073 | 11.49 | 1.40 | +0.65 |
| Cu3 | 1 | 0.727 0.760 0.749 | 19 | 17.761 | +1.239 | 14.92 | 1.53 | +0.72 |
| Cu4 | 1 | 0.354 0.287 0.628 | 19 | 17.861 | +1.139 | 13.22 | 1.47 | +0.69 |
| I1 | 1 | 0.024 0.035 0.136 | 7 | 7.260 | -0.260 | 48.77 | 2.27 | +0.17 |
| I2 | 1 | 0.440 0.453 0.390 | 7 | 7.323 | -0.323 | 46.28 | 2.23 | +0.13 |
| O1 | 1 | 0.548 0.146 0.628 | 6 | 7.205 | -1.205 | 14.96 | 1.53 | +0.04 |
| O2 | 1 | 0.364 0.885 0.652 | 6 | 7.132 | -1.132 | 19.82 | 1.68 | +0.01 |
| O3 | 1 | 0.912 0.380 0.873 | 6 | 7.088 | -1.088 | 19.23 | 1.66 | 0.00 |
| O4 | 1 | 0.137 0.618 0.841 | 6 | 7.118 | -1.118 | 20.18 | 1.69 | +0.01 |
| O5 | 1 | 0.133 0.375 0.630 | 6 | 7.214 | -1.214 | 15.29 | 1.54 | +0.04 |
| O6 | 1 | 0.090 0.791 0.498 | 6 | 7.162 | -1.162 | 17.45 | 1.61 | +0.01 |
| O7 | 1 | 0.775 0.884 0.572 | 6 | 7.218 | -1.218 | 17.34 | 1.61 | +0.04 |
| O8 | 1 | 0.868 0.214 0.534 | 6 | 7.145 | -1.145 | 19.99 | 1.68 | 0.00 |
| O9 | 1 | 0.806 0.440 0.142 | 6 | 7.100 | -1.100 | 17.75 | 1.62 | 0.00 |
| O10 | 1 | 0.091 0.628 0.138 | 6 | 7.220 | -1.220 | 14.80 | 1.52 | +0.04 |
| O11 | 1 | 0.647 0.079 0.347 | 6 | 7.108 | -1.108 | 17.16 | 1.60 | 0.00 |
| O12 | 1 | 0.371 0.892 0.336 | 6 | 7.233 | -1.233 | 14.47 | 1.51 | +0.05 |
| O13 | 1 | 0.621 0.860 0.149 | 6 | 7.057 | -1.057 | 17.65 | 1.62 | 0.00 |
| O14 | 1 | 0.414 0.128 0.145 | 6 | 7.219 | -1.219 | 14.13 | 1.50 | +0.05 |
| O15 | 1 | 0.060 0.362 0.341 | 6 | 7.220 | -1.220 | 13.75 | 1.49 | +0.04 |
| O16 | 1 | 0.856 0.646 0.365 | 6 | 7.100 | -1.100 | 17.99 | 1.63 | +0.01 |
| O17 | 1 | 0.692 0.624 0.928 | 6 | 7.180 | -1.180 | 16.71 | 1.59 | +0.07 |
| O18 | 1 | 0.287 0.408 0.015 | 6 | 7.150 | -1.150 | 15.69 | 1.55 | +0.01 |
| O19 | 1 | 0.605 0.312 0.949 | 6 | 7.082 | -1.082 | 19.46 | 1.67 | 0.00 |
| O20 | 1 | 0.363 0.722 0.024 | 6 | 7.158 | -1.158 | 16.59 | 1.58 | +0.01 |
| O21 | 1 | 0.869 0.611 0.652 | 6 | 7.191 | -1.191 | 15.95 | 1.56 | +0.05 |
| O22 | 1 | 0.187 0.116 0.493 | 6 | 7.191 | -1.191 | 14.69 | 1.52 | 0.00 |
| O23 | 1 | 0.344 0.155 0.826 | 6 | 7.211 | -1.211 | 17.33 | 1.61 | +0.04 |
| O24 | 1 | 0.585 0.919 0.849 | 6 | 7.213 | -1.213 | 16.40 | 1.58 | +0.06 |

For an error bar the charges were found again in r²SCAN+U with lighter settings: 500 eV, a 1×1×1 mesh, a grid of 96×100×108 points and no rVV10.

```
* Integrated atomic properties
# Integrable properties 1 to 4
# Id   cp   ncp   Name  Z   mult     Volume            Pop             Lap          electrons
  1    1    1      Be   4   --   9.87859880E+00  2.23808211E+00  2.83289090E-02  2.58359968E-01
  2    2    2      Be   4   --   9.71362207E+00  2.24636419E+00  9.85443627E-03  2.59706205E-01
  3    3    3      Be   4   --   9.74637906E+00  2.24561256E+00  3.28291903E-02  2.57339836E-01
  4    4    4      Be   4   --   9.80733444E+00  2.23807567E+00  5.52592967E-02  2.56721777E-01
  5    5    5      Be   4   --   9.67292208E+00  2.24052810E+00  6.06011137E-02  2.59325873E-01
  6    6    6      Be   4   --   9.51306155E+00  2.24474543E+00  4.16421568E-02  2.65665553E-01
  7    7    7      O    8   --   1.00581896E+02  9.14340040E+00 -3.84806199E-02  7.20093319E+00
  8    8    8      O    8   --   1.33505583E+02  9.07051504E+00  5.50931002E-02  7.12831124E+00
  9    9    9      O    8   --   1.29228358E+02  9.02794770E+00 -3.27736166E-02  7.08132628E+00
  10   10   10     O    8   --   1.35591722E+02  9.22194836E+00 -1.81041694E-02  7.11023991E+00
  11   11   11     O    8   --   1.02812556E+02  9.20606938E+00 -3.48310493E-01  7.20848087E+00
  12   12   12     O    8   --   1.17817410E+02  9.17246609E+00 -5.56223263E-02  7.15711224E+00
  13   13   13     O    8   --   1.17467232E+02  9.13103532E+00 -4.28139112E-02  7.21432540E+00
  14   14   14     O    8   --   1.35175269E+02  9.05211531E+00 -5.12583299E-02  7.13967001E+00
  15   15   15     O    8   --   1.19240539E+02  9.04644689E+00 -2.55534756E-01  7.09163146E+00
  16   16   16     O    8   --   9.98779755E+01  9.28816961E+00 -1.20275978E-01  7.21453159E+00
  17   17   17     O    8   --   1.15362242E+02  9.10557603E+00  6.44273146E-02  7.10167418E+00
  18   18   18     O    8   --   9.75634557E+01  9.15644253E+00  5.41968059E-02  7.22669870E+00
  19   19   19     O    8   --   1.18790583E+02  9.11573707E+00  4.80606664E-02  7.05088646E+00
  20   20   20     O    8   --   9.53614819E+01  9.18685541E+00  1.62854498E-01  7.21475051E+00
  21   21   21     O    8   --   9.26457301E+01  9.26411895E+00  3.95886004E-02  7.21364542E+00
  22   22   22     O    8   --   1.20964564E+02  9.01634350E+00  8.97046877E-02  7.09251403E+00
  23   23   23     O    8   --   1.13256996E+02  9.09584369E+00 -1.54414716E-01  7.17716116E+00
  24   24   24     O    8   --   1.06276897E+02  9.06191629E+00  4.53542807E-01  7.14480601E+00
  25   25   25     O    8   --   1.31499951E+02  9.04341603E+00  1.36647191E+00  7.07681438E+00
  26   26   26     O    8   --   1.11800573E+02  9.15265204E+00 -3.43424931E-01  7.15229489E+00
  27   27   27     O    8   --   1.07609128E+02  9.10875340E+00  2.29578571E-01  7.18557844E+00
  28   28   28     O    8   --   9.94000895E+01  9.18453895E+00  4.93294592E-01  7.18605169E+00
  29   29   29     O    8   --   1.16200758E+02  9.21254501E+00  2.75923397E-01  7.20354491E+00
  30   30   30     O    8   --   1.10781953E+02  9.29118531E+00 -7.86727688E-04  7.20835285E+00
  31   31   31     V    23  --   5.23067730E+01  2.90935731E+01 -1.76798424E+00  1.07629182E+01
  32   32   32     V    23  --   5.40984932E+01  2.01362896E+01 -2.39933011E-02  1.07719031E+01
  33   33   33     V    23  --   5.16861406E+01  1.96011775E+01  5.11121381E-02  1.07600147E+01
  34   34   34     V    23  --   5.32966773E+01  2.19678929E+01 -7.58287012E-01  1.07638442E+01
  35   35   35     V    23  --   5.34269162E+01  1.94968006E+01 -9.13433930E-02  1.07382330E+01
  36   36   36     V    23  --   5.31251102E+01  2.29182498E+01  7.50412632E-02  1.07551447E+01
  37   37   37     Cu   29  --   7.41775016E+01  2.63417678E+01  7.35835006E-02  1.79671963E+01
  38   38   38     Cu   29  --   7.75064129E+01  2.85763925E+01 -1.96817806E-02  1.79309677E+01
  39   39   39     Cu   29  --   9.99136161E+01  3.29983588E+01  4.51043439E-02  1.77584704E+01
  40   40   40     Cu   29  --   8.83134003E+01  2.81103340E+01  1.86145676E-01  1.78589877E+01
  41   41   41     I    53  --   3.29616892E+02  4.95777504E+01  1.62078746E-01  7.26104942E+00
  42   42   42     I    53  --   3.13534328E+02  5.19358725E+01 -3.12274148E-02  7.33281508E+00
------------------------------------------------------------------------------------------------
  Sum                            4.08814712E+03  5.83563906E+02 -2.57199470E-12  3.24000000E+02
```

critic2 took 4.1 s, reading the grids included, with 16 threads (AMD EPYC).

Then they were found with those settings in the hybrid HSE06, with no U.

```
       N       E                     dE             d eps       ncg     rms          rms(c)
DAV:   1    -0.375631958621E+03   -0.37563E+03   -0.57018E+00  1408   0.330E+01    0.411E+00
DAV:   2    -0.375317250469E+03    0.31471E+00   -0.62070E-01  1440   0.123E+01    0.178E+00
DAV:   3    -0.375357455957E+03   -0.40205E-01   -0.27656E-01  1456   0.699E+00    0.205E+00
DAV:   4    -0.375340422001E+03    0.17034E-01   -0.40790E-02  1408   0.248E+00    0.139E+00
DAV:   5    -0.375340268329E+03    0.15367E-03   -0.35655E-02  1392   0.231E+00    0.824E-01
DAV:   6    -0.375340087867E+03    0.18046E-03   -0.14799E-03   592   0.128E+00    0.600E-01
DAV:   7    -0.375339541160E+03    0.54671E-03   -0.10276E-03   576   0.744E-01    0.440E-01
DAV:   8    -0.375339825853E+03   -0.28469E-03   -0.44465E-03   832   0.513E-01    0.351E-01
DAV:   9    -0.375339792456E+03    0.33397E-04   -0.84420E-04   560   0.457E-01    0.265E-01
DAV:  10    -0.375339776449E+03    0.16007E-04   -0.48003E-04   528   0.299E-01    0.201E-01
DAV:  11    -0.375339770557E+03    0.58916E-05   -0.36878E-04   528   0.256E-01    0.152E-01
DAV:  12    -0.375339776651E+03   -0.60938E-05   -0.28349E-04   528   0.235E-01    0.114E-01
DAV:  13    -0.375339790979E+03   -0.14328E-04   -0.24256E-04   480   0.207E-01    0.867E-02
DAV:  14    -0.375339805410E+03   -0.14430E-04   -0.17970E-04   480   0.219E-01
   1 F= -.37533981E+03 E0= -.37533981E+03  d E =-.118969E-16  mag=     4.0000
```

```
* Integrated atomic properties
# Integrable properties 1 to 4
# Id   cp   ncp   Name  Z   mult     Volume            Pop             Lap          electrons
  1    1    1      Be   4   --   1.00322739E+01  2.24703353E+00  2.77812303E-02  2.66991911E-01
  2    2    2      Be   4   --   9.86082108E+00  2.25529403E+00  1.04929696E-02  2.68314358E-01
  3    3    3      Be   4   --   9.90162693E+00  2.25481165E+00  3.27884997E-02  2.66210782E-01
  4    4    4      Be   4   --   9.95551628E+00  2.24691716E+00  5.55086844E-02  2.65236386E-01
  5    5    5      Be   4   --   9.81833119E+00  2.24940520E+00  5.92512655E-02  2.67879669E-01
  6    6    6      Be   4   --   9.66131765E+00  2.25433381E+00  4.05171994E-02  2.74926321E-01
  7    7    7      O    8   --   1.00545312E+02  9.15923721E+00 -3.19448811E-02  7.21674505E+00
  8    8    8      O    8   --   1.33724788E+02  9.08470145E+00  6.85662210E-02  7.14270095E+00
  9    9    9      O    8   --   1.29511524E+02  9.04202946E+00 -2.41427647E-02  7.09594619E+00
  10   10   10     O    8   --   1.35859936E+02  9.23495096E+00 -3.19583041E-02  7.12385160E+00
  11   11   11     O    8   --   1.02713686E+02  9.22169730E+00 -3.36418345E-01  7.22417238E+00
  12   12   12     O    8   --   1.17835106E+02  9.18671236E+00 -8.90927835E-02  7.17144505E+00
  13   13   13     O    8   --   1.17427037E+02  9.14647199E+00 -2.83727074E-02  7.22981267E+00
  14   14   14     O    8   --   1.35278599E+02  9.06486875E+00 -5.27501082E-02  7.15270423E+00
  15   15   15     O    8   --   1.19440980E+02  9.06031463E+00 -2.45790877E-01  7.10597278E+00
  16   16   16     O    8   --   9.99668253E+01  9.30385033E+00 -1.15454324E-01  7.23037927E+00
  17   17   17     O    8   --   1.15531232E+02  9.11939374E+00  6.56087831E-02  7.11582764E+00
  18   18   18     O    8   --   9.76635013E+01  9.17301223E+00  4.81101278E-02  7.24309933E+00
  19   19   19     O    8   --   1.18965593E+02  9.12885101E+00  5.64608476E-02  7.06464275E+00
  20   20   20     O    8   --   9.53926479E+01  9.20413167E+00  1.16481452E-01  7.23198128E+00
  21   21   21     O    8   --   9.26881024E+01  9.28016178E+00  4.46350602E-02  7.22972970E+00
  22   22   22     O    8   --   1.21077278E+02  9.02938795E+00  7.08916388E-02  7.10605639E+00
  23   23   23     O    8   --   1.13223915E+02  9.11071466E+00 -1.44955721E-01  7.19234739E+00
  24   24   24     O    8   --   1.06230697E+02  9.07607561E+00  4.08084308E-01  7.15915255E+00
  25   25   25     O    8   --   1.31625293E+02  9.05621427E+00  1.42556712E+00  7.09005268E+00
  26   26   26     O    8   --   1.11905331E+02  9.16762199E+00 -3.14987121E-01  7.16762588E+00
  27   27   27     O    8   --   1.07624472E+02  9.12465333E+00  2.44073922E-01  7.20162930E+00
  28   28   28     O    8   --   9.94021711E+01  9.19922718E+00  5.44937276E-01  7.20070845E+00
  29   29   29     O    8   --   1.16387007E+02  9.22988521E+00  2.20058240E-01  7.22096243E+00
  30   30   30     O    8   --   1.10724916E+02  9.30528775E+00 -1.98482499E-02  7.22275107E+00
  31   31   31     V    23  --   5.19031720E+01  2.90325334E+01 -1.73871941E+00  1.07001507E+01
  32   32   32     V    23  --   5.36495837E+01  2.00750542E+01 -4.21620451E-02  1.07097247E+01
  33   33   33     V    23  --   5.13186089E+01  1.95398411E+01  5.42549026E-02  1.06977298E+01
  34   34   34     V    23  --   5.28809756E+01  2.19063006E+01 -7.75069533E-01  1.07012283E+01
  35   35   35     V    23  --   5.29804827E+01  1.94342518E+01 -9.91613246E-02  1.06747748E+01
  36   36   36     V    23  --   5.27335893E+01  2.28568040E+01  7.33541525E-02  1.06926153E+01
  37   37   37     Cu   29  --   7.46266298E+01  2.63429162E+01  7.62696929E-02  1.79682633E+01
  38   38   38     Cu   29  --   7.78277128E+01  2.85763089E+01 -5.50444320E-03  1.79308006E+01
  39   39   39     Cu   29  --   9.98437081E+01  3.29879920E+01  3.08120645E-02  1.77484543E+01
  40   40   40     Cu   29  --   8.87593564E+01  2.81070812E+01  2.08566203E-01  1.78555593E+01
  41   41   41     I    53  --   3.28669988E+02  4.95574756E+01  1.31577043E-01  7.24217643E+00
  42   42   42     I    53  --   3.12977478E+02  5.19308418E+01 -1.83159638E-02  7.32866556E+00
------------------------------------------------------------------------------------------------
  Sum                            4.08814712E+03  5.83564649E+02 -2.22348528E-12  3.24000000E+02
```

The error bar is the root of the sum of the squares of the two changes in each element's mean. It covers the settings and the choice between these two functionals, and not the choice of how to divide space.

| Element | First run (e) | Lighter settings (e) | HSE06 (e) | ± |
| --- | --- | --- | --- | --- |
| Be | +1.744 | +1.740 | +1.732 | 0.009 |
| V | +2.258 | +2.241 | +2.304 | 0.065 |
| Cu | +1.121 | +1.121 | +1.124 | 0.003 |
| I | -0.291 | -0.297 | -0.285 | 0.013 |
| O | -1.163 | -1.158 | -1.173 | 0.016 |

Hirshfeld's rule divides space otherwise. It shares the density at each point among the atoms in proportion to their free, neutral densities, and usually gives smaller charges. Here it was applied to the smooth valence density of the first run.

```
* Integrated atomic properties
# Integrable properties 1 to 4
# Id   cp   ncp   Name  Z   mult     Volume            Pop             Lap          electrons
  1    1    1      Be   4   --   9.17143041E+01  3.76867162E+00  3.96152019E+00  1.81894767E+00
  2    2    2      Be   4   --   8.28537872E+01  3.80134337E+00  3.97646367E+00  1.83894635E+00
  3    3    3      Be   4   --   8.56280208E+01  3.78143075E+00  3.97807033E+00  1.82577053E+00
  4    4    4      Be   4   --   9.76356392E+01  3.76200697E+00  3.95961794E+00  1.80855890E+00
  5    5    5      Be   4   --   8.96281493E+01  3.78461686E+00  3.97963082E+00  1.83158749E+00
  6    6    6      Be   4   --   8.29646057E+01  3.80340247E+00  3.96139063E+00  1.85240458E+00
  7    7    7      O    8   --   5.83481204E+01  8.26112555E+00 -2.20316715E+00  6.30150366E+00
  8    8    8      O    8   --   7.26834067E+01  8.30842589E+00 -2.05764052E+00  6.28516060E+00
  9    9    9      O    8   --   7.38484681E+01  8.23748889E+00 -2.01993609E+00  6.26951399E+00
  10   10   10     O    8   --   7.43182647E+01  8.28164230E+00 -2.04628371E+00  6.27882738E+00
  11   11   11     O    8   --   5.85059701E+01  8.37754188E+00 -2.23007250E+00  6.30413918E+00
  12   12   12     O    8   --   6.45200546E+01  8.34179983E+00 -2.18068023E+00  6.27956864E+00
  13   13   13     O    8   --   6.09580054E+01  8.35795608E+00 -2.26322146E+00  6.29932804E+00
  14   14   14     O    8   --   7.00647547E+01  8.30007056E+00 -2.14837629E+00  6.27775781E+00
  15   15   15     O    8   --   6.91638604E+01  8.25397121E+00 -2.05513105E+00  6.27316508E+00
  16   16   16     O    8   --   5.77250618E+01  8.31186649E+00 -2.23061352E+00  6.30200486E+00
  17   17   17     O    8   --   6.78228577E+01  8.24699112E+00 -2.05213544E+00  6.27366431E+00
  18   18   18     O    8   --   5.74841913E+01  8.27894516E+00 -2.21659730E+00  6.30696188E+00
  19   19   19     O    8   --   7.02438756E+01  8.22336610E+00 -1.99143461E+00  6.25720831E+00
  20   20   20     O    8   --   5.62043691E+01  8.27872171E+00 -2.26752276E+00  6.29925420E+00
  21   21   21     O    8   --   5.53194440E+01  8.28960537E+00 -2.24448200E+00  6.30626008E+00
  22   22   22     O    8   --   7.03608175E+01  8.23011599E+00 -2.04467576E+00  6.27132753E+00
  23   23   23     O    8   --   6.04427036E+01  8.30034812E+00 -2.25127533E+00  6.27899861E+00
  24   24   24     O    8   --   6.06899787E+01  8.27800686E+00 -2.19789450E+00  6.27471420E+00
  25   25   25     O    8   --   7.14310156E+01  8.21524251E+00 -2.04596166E+00  6.25817966E+00
  26   26   26     O    8   --   6.19172753E+01  8.23051717E+00 -2.19716295E+00  6.27724031E+00
  27   27   27     O    8   --   6.12860548E+01  8.29626018E+00 -2.16087809E+00  6.29653412E+00
  28   28   28     O    8   --   5.65454935E+01  8.30412072E+00 -2.24305089E+00  6.29044025E+00
  29   29   29     O    8   --   6.56401672E+01  8.29144518E+00 -2.20287306E+00  6.29977745E+00
  30   30   30     O    8   --   6.13339837E+01  8.27506151E+00 -2.25424757E+00  6.28306780E+00
  31   31   31     V    23  --   1.61835197E+02  2.28911119E+01  4.14647365E+00  1.24219036E+01
  32   32   32     V    23  --   1.69443669E+02  2.14070266E+01  4.13751781E+00  1.23924112E+01
  33   33   33     V    23  --   1.70390766E+02  2.34574817E+01  4.16973852E+00  1.23846716E+01
  34   34   34     V    23  --   1.67303218E+02  2.88907474E+01  4.05536774E+00  1.24326485E+01
  35   35   35     V    23  --   1.77116730E+02  2.17166149E+01  4.13351821E+00  1.23812864E+01
  36   36   36     V    23  --   1.60124967E+02  2.13903089E+01  4.19404139E+00  1.24046908E+01
  37   37   37     Cu   29  --   1.00347960E+02  2.74095640E+01  6.82347098E-01  1.85125440E+01
  38   38   38     Cu   29  --   1.08339479E+02  2.84724721E+01  7.15102231E-01  1.84773208E+01
  39   39   39     Cu   29  --   1.43734826E+02  2.88778149E+01  1.01476978E+00  1.83747429E+01
  40   40   40     Cu   29  --   1.22286834E+02  2.69683223E+01  8.82348795E-01  1.84430678E+01
  41   41   41     I    53  --   2.77173139E+02  5.18063291E+01 -1.45570021E-02  6.96466341E+00
  42   42   42     I    53  --   2.62767635E+02  5.11878929E+01 -1.28047339E-01  6.98923609E+00
------------------------------------------------------------------------------------------------
  Sum                            4.08814712E+03  5.75947795E+02  3.31136230E-11  3.24000000E+02
```

critic2 took 11.5 s, reading the grids included, with 16 threads (AMD EPYC).

| Element | Valence | Mean N | Hirshfeld charge (e) | Bader charge (e) |
| --- | --- | --- | --- | --- |
| Be | 2 | 1.829 | +0.171 | +1.744 |
| V | 13 | 12.403 | +0.597 | +2.258 |
| Cu | 19 | 18.452 | +0.548 | +1.121 |
| I | 7 | 6.977 | +0.023 | -0.291 |
| O | 6 | 6.285 | -0.285 | -1.163 |

The nominal charges are oxidation states that were assumed with the composition, and not calculated, so they need not be this structure's. Against them the mean Bader charges are Be +1.74 for +2 (87%), V +2.26 for +5 (45%), Cu +1.12 for +2 (56%), I -0.29 for -1 (29%) and O -1.16 for -2 (58%).

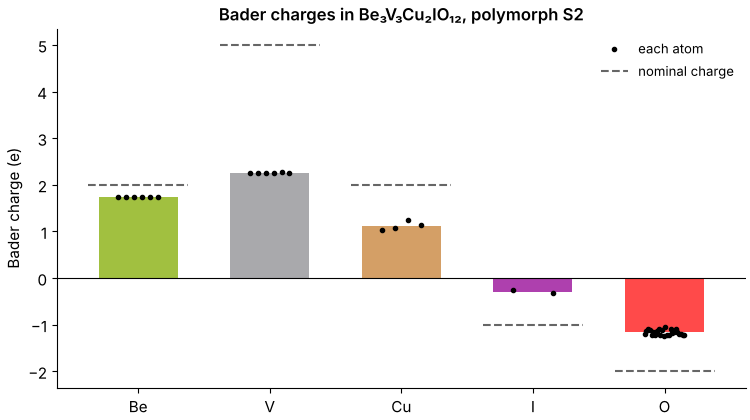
The Bader charge of each atom (dots) and each element's mean (bars), with the assumed nominal charges (dashed).

Neighbours are pairs with no third atom in the sphere that they span, and within 1.2 times either atom's nearest distance, with each distance scaled by the two covalent radii. A contact with under a fifth of the density of the densest one between the same elements is left out, as is one whose line dips twice. Along each pair's straight line the density of all electrons was interpolated, and its least value found. That lies close to the bond critical point of an unbent bond. It is low where closed shells touch, and higher where electrons are shared. Its place divides the distance into two radii.

| Pair | Distance (Å) | In the cell | Least density (e/Å³) | First radius (Å) | Second radius (Å) |
| --- | --- | --- | --- | --- | --- |
| V1–O19 | 1.654 | 1 | 1.560 | 0.84 | 0.81 |
| V2–O13 | 1.654 | 1 | 1.597 | 0.84 | 0.81 |
| V3–O3 | 1.662 | 1 | 1.555 | 0.85 | 0.81 |
| V5–O11 | 1.662 | 1 | 1.536 | 0.85 | 0.81 |
| V6–O9 | 1.663 | 1 | 1.530 | 0.85 | 0.81 |
| V6–O16 | 1.667 | 1 | 1.514 | 0.85 | 0.82 |
| V3–O4 | 1.673 | 1 | 1.506 | 0.85 | 0.82 |
| V5–O8 | 1.673 | 1 | 1.472 | 0.85 | 0.82 |
| V1–O18 | 1.676 | 1 | 1.461 | 0.85 | 0.82 |
| V4–O2 | 1.677 | 1 | 1.491 | 0.86 | 0.82 |
| V4–O6 | 1.680 | 1 | 1.443 | 0.86 | 0.82 |
| V2–O20 | 1.690 | 1 | 1.410 | 0.86 | 0.83 |
| V4–O22 | 1.697 | 1 | 1.381 | 0.87 | 0.83 |
| V5–O1 | 1.742 | 1 | 1.234 | 0.89 | 0.85 |
| V2–O17 | 1.749 | 1 | 1.221 | 0.89 | 0.86 |
| V3–O21 | 1.753 | 1 | 1.208 | 0.89 | 0.86 |
| V1–O23 | 1.755 | 1 | 1.205 | 0.90 | 0.86 |
| V3–O5 | 1.755 | 1 | 1.189 | 0.90 | 0.86 |
| V5–O7 | 1.760 | 1 | 1.177 | 0.90 | 0.86 |
| V2–O24 | 1.762 | 1 | 1.181 | 0.90 | 0.86 |
| V6–O15 | 1.763 | 1 | 1.164 | 0.90 | 0.86 |
| V1–O14 | 1.769 | 1 | 1.149 | 0.90 | 0.87 |
| V6–O10 | 1.770 | 1 | 1.139 | 0.90 | 0.87 |
| V4–O12 | 1.794 | 1 | 1.082 | 0.91 | 0.88 |
| Cu2–O12 | 1.876 | 1 | 0.730 | 0.92 | 0.96 |
| Cu2–O10 | 1.879 | 1 | 0.715 | 0.92 | 0.96 |
| Cu3–O21 | 1.891 | 1 | 0.699 | 0.93 | 0.96 |
| Cu4–O5 | 1.906 | 1 | 0.660 | 0.91 | 0.99 |
| Cu1–O15 | 1.912 | 1 | 0.655 | 0.92 | 0.99 |
| Cu4–O1 | 1.919 | 1 | 0.638 | 0.92 | 1.00 |
| Cu3–O7 | 1.928 | 1 | 0.631 | 0.94 | 0.98 |
| Cu1–O14 | 1.943 | 1 | 0.612 | 0.93 | 1.01 |
| Cu3–O24 | 1.955 | 1 | 0.602 | 0.94 | 1.02 |
| Cu3–O17 | 1.970 | 1 | 0.579 | 0.95 | 1.02 |
| Cu4–O23 | 2.079 | 1 | 0.446 | 1.00 | 1.08 |
| Cu2–O20 | 2.214 | 1 | 0.330 | 1.08 | 1.13 |
| Be2–O8 | 1.568 | 1 | 0.615 | 0.55 | 1.02 |
| Be5–O4 | 1.580 | 1 | 0.603 | 0.55 | 1.03 |
| Be3–O11 | 1.588 | 1 | 0.577 | 0.56 | 1.03 |
| Be1–O16 | 1.600 | 1 | 0.559 | 0.56 | 1.04 |
| Be1–O6 | 1.601 | 1 | 0.552 | 0.56 | 1.04 |
| Be6–O2 | 1.601 | 1 | 0.566 | 0.56 | 1.04 |
| Be4–O9 | 1.602 | 1 | 0.550 | 0.56 | 1.04 |
| Be5–O18 | 1.603 | 1 | 0.545 | 0.56 | 1.04 |
| Be6–O24 | 1.605 | 1 | 0.553 | 0.56 | 1.04 |
| Be4–O19 | 1.606 | 1 | 0.542 | 0.56 | 1.04 |
| Be4–O3 | 1.610 | 1 | 0.543 | 0.56 | 1.05 |
| Be6–O23 | 1.625 | 1 | 0.538 | 0.57 | 1.06 |
| Be3–O13 | 1.634 | 1 | 0.502 | 0.57 | 1.06 |
| Be2–O22 | 1.635 | 1 | 0.498 | 0.57 | 1.06 |
| Be2–O15 | 1.643 | 1 | 0.497 | 0.58 | 1.07 |
| Be5–O20 | 1.645 | 1 | 0.482 | 0.58 | 1.07 |
| Be1–O21 | 1.653 | 1 | 0.483 | 0.56 | 1.09 |
| Be3–O14 | 1.655 | 1 | 0.475 | 0.56 | 1.09 |
| Be3–O12 | 1.659 | 1 | 0.474 | 0.56 | 1.09 |
| Be2–O5 | 1.661 | 1 | 0.477 | 0.56 | 1.10 |
| Be6–O1 | 1.661 | 1 | 0.473 | 0.56 | 1.10 |
| Be5–O10 | 1.662 | 1 | 0.470 | 0.57 | 1.10 |
| Be1–O7 | 1.666 | 1 | 0.468 | 0.57 | 1.10 |
| Be4–O17 | 1.685 | 1 | 0.425 | 0.57 | 1.11 |
| Cu2–I1 | 2.598 | 1 | 0.393 | 1.12 | 1.48 |
| Cu4–I2 | 2.627 | 1 | 0.372 | 1.13 | 1.50 |
| Cu1–I1 | 2.677 | 1 | 0.340 | 1.15 | 1.53 |
| Cu1–I2 | 2.789 | 1 | 0.274 | 1.17 | 1.62 |
| V2–Cu3 | 2.628 | 1 | 0.269 | 1.31 | 1.31 |

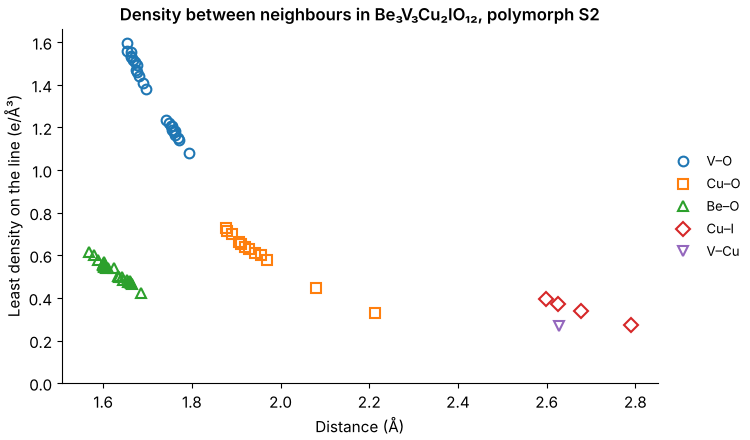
The least electron density on the straight line between each pair of neighbours, against their distance.

This is the density in e/Å³ along the densest contact of each pair of elements, against the share of the way from the first atom to the second.

| Share | V–O, 1.65 Å | Cu–O, 1.88 Å | Be–O, 1.57 Å | Cu–I, 2.60 Å | V–Cu, 2.63 Å |
| --- | --- | --- | --- | --- | --- |
| 0.15 | 23.2 | 37.8 | 8.01 | 19.3 | 10.7 |
| 0.20 | 12.8 | 20.2 | 2.91 | 6.47 | 5.46 |
| 0.25 | 9.65 | 9.17 | 1.23 | 2.28 | 2.29 |
| 0.30 | 6.47 | 4.05 | 0.717 | 0.967 | 0.964 |
| 0.35 | 4.07 | 1.92 | 0.615 | 0.537 | 0.481 |
| 0.40 | 2.61 | 1.08 | 0.679 | 0.408 | 0.325 |
| 0.45 | 1.87 | 0.777 | 0.837 | 0.398 | 0.279 |
| 0.50 | 1.61 | 0.737 | 1.08 | 0.447 | 0.269 |
| 0.55 | 1.67 | 0.862 | 1.44 | 0.545 | 0.281 |
| 0.60 | 1.99 | 1.15 | 1.95 | 0.705 | 0.331 |
| 0.65 | 2.56 | 1.63 | 2.66 | 0.971 | 0.487 |
| 0.70 | 3.42 | 2.37 | 3.62 | 1.56 | 0.942 |
| 0.75 | 4.58 | 3.46 | 4.86 | 3.45 | 2.3 |
| 0.80 | 5.98 | 4.93 | 6.31 | 10.1 | 6.63 |
| 0.85 | 8.16 | 6.8 | 8.88 | 27.8 | 20 |

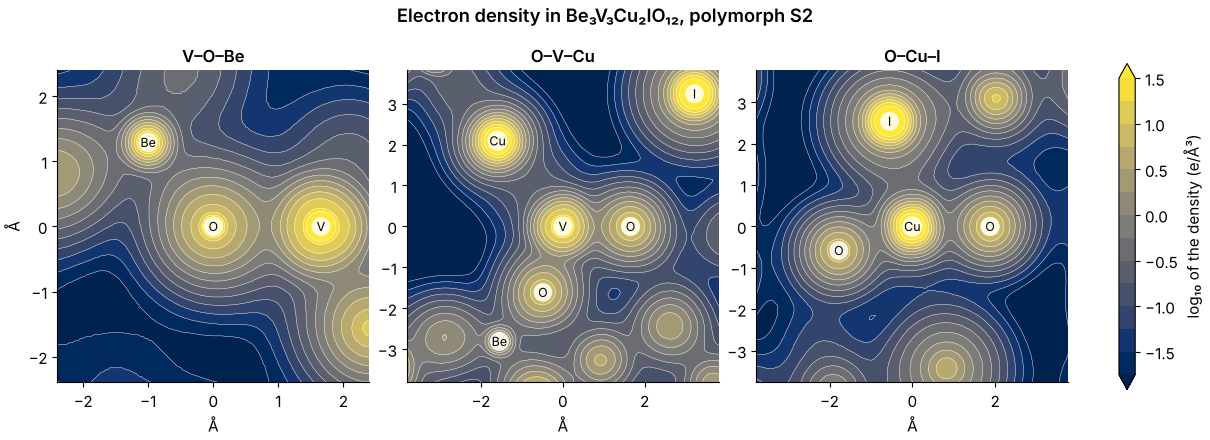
The density of all electrons in planes through V–O–Be, O–V–Cu and O–Cu–I, with contours a quarter of a decade apart. Atoms within 0.35 Å of a plane are labelled.

The electron localisation function, ELF, is near 1 where electrons pair, 0.5 in a uniform gas, and near 0 between closed shells. It was found from the smooth valence orbitals, as the mean of the two spins', on a grid of 48×50×56 points, so it is only qualitative near a nucleus, and means nothing inside the cores. These are its values along the same lines.

| Share | V–O | Cu–O | Be–O | Cu–I | V–Cu |
| --- | --- | --- | --- | --- | --- |
| 0.25 | 0.71 | 0.46 | 0.30 | 0.27 | 0.55 |
| 0.30 | 0.69 | 0.31 | 0.51 | 0.17 | 0.24 |
| 0.35 | 0.60 | 0.18 | 0.69 | 0.13 | 0.08 |
| 0.40 | 0.45 | 0.11 | 0.80 | 0.22 | 0.07 |
| 0.45 | 0.32 | 0.10 | 0.85 | 0.44 | 0.09 |
| 0.50 | 0.32 | 0.22 | 0.87 | 0.67 | 0.11 |
| 0.55 | 0.47 | 0.48 | 0.88 | 0.80 | 0.11 |
| 0.60 | 0.66 | 0.72 | 0.88 | 0.85 | 0.10 |
| 0.65 | 0.78 | 0.82 | 0.87 | 0.85 | 0.12 |
| 0.70 | 0.79 | 0.83 | 0.84 | 0.83 | 0.20 |
| 0.75 | 0.75 | 0.80 | 0.78 | 0.78 | 0.35 |

| Pair | Mean ELF where the density is least |
| --- | --- |
| V–O | 0.32 |
| Cu–O | 0.15 |
| Be–O | 0.64 |
| Cu–I | 0.32 |
| V–Cu | 0.11 |

Only the outer shell of Be counts in this ELF, which raises it beside that element even where a bond is ionic. A high value there doesn't show covalent bonding.

Its maxima above 0.6 that lie over 0.45 Å from every nucleus mark bonding pairs, lone pairs, or the closed outer shell of an anion or a cation. One this close to a heavy atom can lie inside its core. In a void with almost no density the function is unreliable. Those over 0.5 Å beyond the nearest atom's covalent radius aren't listed. This is the highest beside each site.

| Nearest site | ELF | Fractional position | Distance (Å) | Next nearest | Its distance (Å) |
| --- | --- | --- | --- | --- | --- |
| I2 | 0.93 | 0.562 0.420 0.375 | 1.03 | O11 | 2.87 |
| I1 | 0.92 | 0.938 0.040 0.214 | 1.00 | O11 | 2.65 |
| O19 | 0.89 | 0.667 0.360 0.964 | 0.66 | Be4 | 0.95 |
| O24 | 0.88 | 0.542 0.960 0.804 | 0.63 | Be6 | 0.98 |
| O4 | 0.88 | 0.167 0.620 0.911 | 0.69 | Be5 | 0.91 |
| O18 | 0.88 | 0.250 0.480 0.018 | 0.66 | Be5 | 0.96 |
| O17 | 0.88 | 0.729 0.560 0.946 | 0.62 | Be4 | 1.09 |
| O8 | 0.88 | 0.938 0.240 0.518 | 0.62 | Be2 | 0.95 |
| O14 | 0.88 | 0.458 0.080 0.179 | 0.60 | Be3 | 1.06 |
| O16 | 0.88 | 0.875 0.680 0.429 | 0.68 | Be1 | 0.93 |
| O6 | 0.88 | 0.021 0.760 0.500 | 0.62 | Be1 | 0.99 |
| O15 | 0.88 | 0.062 0.340 0.411 | 0.66 | Be2 | 1.01 |
| O12 | 0.88 | 0.438 0.920 0.304 | 0.66 | Be3 | 1.02 |
| O10 | 0.88 | 0.125 0.620 0.071 | 0.67 | Be5 | 1.03 |
| O2 | 0.88 | 0.396 0.940 0.696 | 0.68 | Be6 | 0.93 |
| O11 | 0.88 | 0.604 0.040 0.304 | 0.63 | Be3 | 0.96 |
| O22 | 0.88 | 0.125 0.180 0.500 | 0.72 | Be2 | 0.92 |
| O7 | 0.88 | 0.833 0.840 0.536 | 0.67 | Be1 | 1.03 |
| O20 | 0.88 | 0.312 0.660 0.018 | 0.67 | Be5 | 0.99 |
| O21 | 0.88 | 0.896 0.660 0.589 | 0.73 | Be1 | 0.94 |
| O9 | 0.88 | 0.792 0.440 0.071 | 0.66 | Be4 | 0.95 |
| O13 | 0.88 | 0.583 0.900 0.196 | 0.63 | Be3 | 1.03 |
| O23 | 0.88 | 0.396 0.100 0.804 | 0.64 | Be6 | 1.00 |
| O5 | 0.88 | 0.104 0.340 0.571 | 0.66 | Be2 | 1.01 |
| O3 | 0.87 | 0.854 0.400 0.929 | 0.70 | Be4 | 0.93 |
| O1 | 0.87 | 0.521 0.100 0.679 | 0.63 | Be6 | 1.04 |
| V4 | 0.84 | 0.271 0.860 0.500 | 0.49 | O6 | 1.58 |
| V2 | 0.83 | 0.562 0.740 0.036 | 0.46 | O13 | 1.54 |
| V5 | 0.83 | 0.688 0.140 0.500 | 0.52 | O11 | 1.54 |
| V6 | 0.83 | 0.979 0.480 0.214 | 0.52 | O9 | 1.60 |
| V1 | 0.83 | 0.458 0.200 0.982 | 0.52 | O19 | 1.54 |
| V3 | 0.83 | 0.042 0.520 0.714 | 0.45 | O5 | 1.60 |

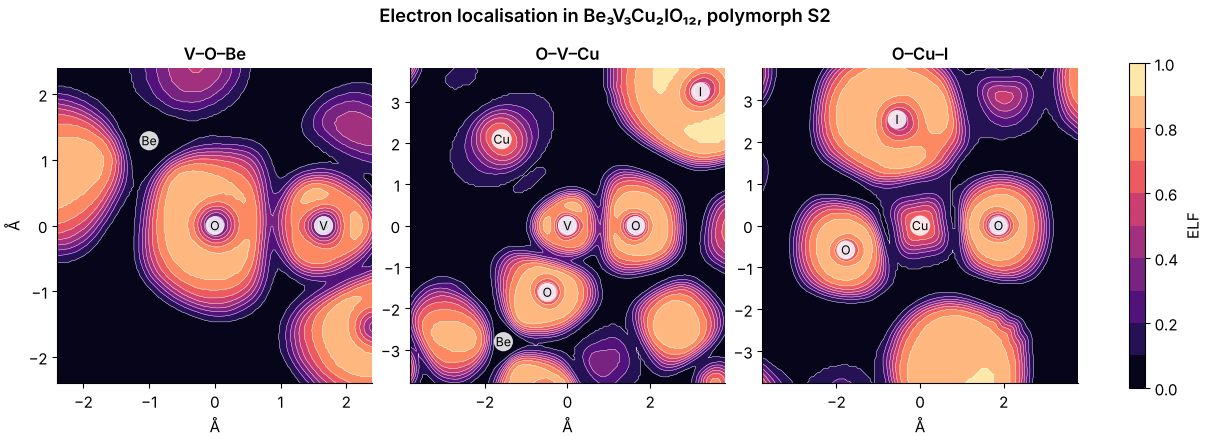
The electron localisation function of the valence electrons in planes through V–O–Be, O–V–Cu and O–Cu–I. Atoms within 0.35 Å of a plane are labelled, and values inside their cores mean nothing. Any specks or ragged edges where the density is low are numerical noise.

VASP averages an electron's electrostatic energy in the smooth density over a small sphere round each nucleus. Between atoms of one element, a lower energy tends to bind the core electrons more tightly. It isn't a core level, which also feels exchange and correlation, and the true shape of the atom's own shells inside its sphere. So calculated core levels can split by more or less. These are VASP's values in eV, with the atoms in order of atomic number.

```
 average (electrostatic) potential at core
       1 -36.5384       2 -36.4893       3 -36.5526       4 -36.4201       5 -36.5837
       6 -36.5870       7-121.9715       8-121.6644       9-121.6254      10-121.6506
      11-121.9414      12-121.8169      13-121.9928      14-121.5425      15-121.6024
      16-122.1350      17-121.6433      18-122.0382      19-121.9888      20-122.0272
      21-121.9134      22-121.6943      23-122.2914      24-122.0468      25-121.8695
      26-122.2437      27-122.0030      28-121.9999      29-121.8273      30-122.3510
      31-105.8191      32-106.0489      33-105.6296      34-105.7325      35-105.6822
      36-105.6814      37-100.3958      38-100.5841      39-100.9884      40-100.6698
      41 -97.6094      42 -97.6272
```

| Site | Energy at the core (eV) | Below the element's mean (eV) | Madelung potential of the Bader charges (V) | Of the nominal charges (V) |
| --- | --- | --- | --- | --- |
| Be1 | -36.538 | +0.01 | -22.85 | -31.77 |
| Be2 | -36.489 | -0.04 | -22.94 | -30.84 |
| Be3 | -36.553 | +0.02 | -22.88 | -31.92 |
| Be4 | -36.420 | -0.11 | -23.34 | -34.21 |
| Be5 | -36.584 | +0.06 | -22.79 | -31.45 |
| Be6 | -36.587 | +0.06 | -22.28 | -28.97 |
| V1 | -105.819 | +0.05 | -25.14 | -50.99 |
| V2 | -106.049 | +0.28 | -24.59 | -51.02 |
| V3 | -105.630 | -0.14 | -25.44 | -52.52 |
| V4 | -105.733 | -0.03 | -24.85 | -49.77 |
| V5 | -105.682 | -0.08 | -25.95 | -52.57 |
| V6 | -105.681 | -0.08 | -25.68 | -52.68 |
| Cu1 | -100.396 | -0.26 | -10.33 | -19.12 |
| Cu2 | -100.584 | -0.08 | -10.98 | -19.84 |
| Cu3 | -100.988 | +0.33 | -13.46 | -21.84 |
| Cu4 | -100.670 | +0.01 | -12.23 | -21.16 |
| I1 | -97.609 | -0.01 | +1.44 | +5.54 |
| I2 | -97.627 | +0.01 | +1.89 | +6.12 |
| O1 | -121.972 | +0.06 | +17.62 | +30.63 |
| O2 | -121.664 | -0.25 | +16.48 | +29.89 |
| O3 | -121.625 | -0.29 | +15.29 | +26.49 |
| O4 | -121.651 | -0.26 | +16.15 | +28.34 |
| O5 | -121.941 | +0.03 | +17.41 | +29.75 |
| O6 | -121.817 | -0.09 | +17.32 | +30.84 |
| O7 | -121.993 | +0.08 | +17.61 | +28.90 |
| O8 | -121.543 | -0.37 | +16.28 | +28.60 |
| O9 | -121.602 | -0.31 | +15.24 | +26.21 |
| O10 | -122.135 | +0.22 | +17.76 | +29.75 |
| O11 | -121.643 | -0.27 | +15.71 | +27.02 |
| O12 | -122.038 | +0.13 | +18.15 | +30.93 |
| O13 | -121.989 | +0.08 | +14.99 | +26.99 |
| O14 | -122.027 | +0.12 | +17.82 | +30.37 |
| O15 | -121.913 | 0.00 | +17.67 | +29.90 |
| O16 | -121.694 | -0.22 | +15.44 | +26.91 |
| O17 | -122.291 | +0.38 | +17.41 | +29.47 |
| O18 | -122.047 | +0.14 | +17.27 | +30.81 |
| O19 | -121.870 | -0.04 | +15.45 | +27.10 |
| O20 | -122.244 | +0.33 | +17.20 | +29.73 |
| O21 | -122.003 | +0.09 | +17.22 | +28.53 |
| O22 | -122.000 | +0.09 | +18.02 | +31.38 |
| O23 | -121.827 | -0.08 | +17.17 | +29.86 |
| O24 | -122.351 | +0.44 | +18.17 | +30.86 |

The Madelung potentials are Ewald sums over point charges at the other nuclei. A higher one binds electrons more tightly, but it leaves out the atom's own charge and the shapes of its neighbours, so it need not follow small shifts. Their energy, E = ½ Σ qV, is -13.19 eV per atom with the Bader charges and -41.67 with the nominal ones.

## Thermal expansion and heat capacity of polymorph S2

The phonons here are calculated in the learned interatomic potential that was used for the structure search.

A harmonic crystal doesn't expand. A real one does because its frequencies change with strain, so that straining it can lower the phonons' free energy at the cost of some elastic energy. Two routes are taken. The first expands to first order about the static structure, which gives every direction. The second finds the least of the free energy over several volumes, which also gives the bulk modulus against temperature, but it keeps the static shape of the cell at each volume. Neither includes the change of frequency that the phonons' own amplitudes bring.

### Polymorph S2

The structure (P1, 42 atoms) was taken from DFT and relaxed again in the learned potential, since phonons need a structure at rest in the forces that are used. Its volume went from 14.424 to 14.625 Å³ per atom, a change of 1.4%, and the furthest that an atom moved within the cell was 0.071 Å. The conventional cell is then a = 8.121, b = 8.244 and c = 9.182 Å, with α = 88.3°, β = 89.4° and γ = 88.5°.

The force constants come from moving each of the 42 atoms of the primitive cell by ±0.02 Å along three axes, in a supercell of 2772 atoms whose shortest repeat is 36.1 Å. On a mesh of 8×8×6 wave vectors, which avoids Γ, the frequencies reach 31.53 THz and average 13.05 THz. The lowest is 0.29 THz, so none is imaginary.

The mesh's modes are spread as follows, per atom of the crystal. Each mode is divided among the elements by their shares of its kinetic energy.

| Frequency (THz) | All | Be | O | V | Cu | I |
| --- | --- | --- | --- | --- | --- | --- |
| 0.00 to 1.05 | 0.0174 | 0.0005 | 0.0040 | 0.0027 | 0.0038 | 0.0064 |
| 1.05 to 2.10 | 0.1415 | 0.0021 | 0.0309 | 0.0143 | 0.0236 | 0.0706 |
| 2.10 to 3.15 | 0.1958 | 0.0048 | 0.0759 | 0.0292 | 0.0469 | 0.0390 |
| 3.15 to 4.20 | 0.1719 | 0.0052 | 0.0762 | 0.0304 | 0.0528 | 0.0072 |
| 4.20 to 5.26 | 0.1842 | 0.0055 | 0.0831 | 0.0343 | 0.0487 | 0.0126 |
| 5.26 to 6.31 | 0.1824 | 0.0052 | 0.1016 | 0.0336 | 0.0359 | 0.0061 |
| 6.31 to 7.36 | 0.1401 | 0.0042 | 0.0923 | 0.0241 | 0.0190 | 0.0005 |
| 7.36 to 8.41 | 0.1410 | 0.0044 | 0.0985 | 0.0226 | 0.0154 | 0.0001 |
| 8.41 to 9.46 | 0.1254 | 0.0055 | 0.0935 | 0.0197 | 0.0066 | 0.0001 |
| 9.46 to 10.51 | 0.1711 | 0.0091 | 0.1313 | 0.0245 | 0.0061 | 0.0001 |
| 10.51 to 11.56 | 0.1465 | 0.0075 | 0.1098 | 0.0253 | 0.0038 | 0.0000 |
| 11.56 to 12.61 | 0.1442 | 0.0083 | 0.1087 | 0.0234 | 0.0038 | 0.0000 |
| 12.61 to 13.66 | 0.0435 | 0.0028 | 0.0326 | 0.0059 | 0.0022 | 0.0000 |
| 13.66 to 14.72 | 0.0711 | 0.0038 | 0.0579 | 0.0052 | 0.0041 | 0.0000 |
| 14.72 to 15.77 | 0.0742 | 0.0065 | 0.0576 | 0.0039 | 0.0061 | 0.0000 |
| 15.77 to 16.82 | 0.0499 | 0.0046 | 0.0377 | 0.0024 | 0.0051 | 0.0000 |
| 17.87 to 18.92 | 0.1422 | 0.1015 | 0.0331 | 0.0073 | 0.0004 | 0.0000 |
| 18.92 to 19.97 | 0.0818 | 0.0559 | 0.0237 | 0.0021 | 0.0002 | 0.0000 |
| 19.97 to 21.02 | 0.0884 | 0.0572 | 0.0274 | 0.0037 | 0.0001 | 0.0000 |
| 21.02 to 22.07 | 0.0928 | 0.0504 | 0.0333 | 0.0089 | 0.0001 | 0.0000 |
| 22.07 to 23.13 | 0.0837 | 0.0349 | 0.0366 | 0.0121 | 0.0002 | 0.0000 |
| 23.13 to 24.18 | 0.0503 | 0.0089 | 0.0311 | 0.0102 | 0.0002 | 0.0000 |
| 24.18 to 25.23 | 0.0584 | 0.0084 | 0.0366 | 0.0134 | 0.0001 | 0.0000 |
| 25.23 to 26.28 | 0.0645 | 0.0060 | 0.0436 | 0.0148 | 0.0001 | 0.0000 |
| 26.28 to 27.33 | 0.0521 | 0.0031 | 0.0364 | 0.0125 | 0.0000 | 0.0000 |
| 27.33 to 28.38 | 0.0530 | 0.0027 | 0.0389 | 0.0113 | 0.0000 | 0.0000 |
| 28.38 to 29.43 | 0.0897 | 0.0086 | 0.0701 | 0.0108 | 0.0001 | 0.0000 |
| 29.43 to 30.48 | 0.0800 | 0.0062 | 0.0629 | 0.0108 | 0.0001 | 0.0000 |
| 30.48 to 31.53 | 0.0631 | 0.0050 | 0.0489 | 0.0092 | 0.0001 | 0.0000 |

#### Heat capacity and entropy

With x = hν/kT, a mode adds k·x²eˣ/(eˣ − 1)² to the heat capacity, k[x/(eˣ − 1) − ln(1 − e⁻ˣ)] to the entropy, and hν/2 + kT ln(1 − e⁻ˣ) to the free energy. These are averaged over the mesh, and given per atom. The mean square frequency is 248.06 THz², which corresponds to a Debye temperature of (h/k)·√(5⟨ν²⟩/3) = 976 K.

| T (K) | Free energy (meV) | Energy (meV) | Entropy (k) | Cv (k) | Cv (J/(g K)) |
| --- | --- | --- | --- | --- | --- |
| 0 | 80.96 | 80.96 | 0.0000 | 0.0000 | 0.0000 |
| 30 | 80.90 | 81.11 | 0.0812 | 0.1805 | 0.0504 |
| 40 | 80.80 | 81.31 | 0.1479 | 0.2893 | 0.0807 |
| 50 | 80.64 | 81.61 | 0.2243 | 0.3997 | 0.1115 |
| 75 | 79.94 | 82.76 | 0.4372 | 0.6646 | 0.1854 |
| 100 | 78.75 | 84.46 | 0.6618 | 0.9035 | 0.2521 |
| 125 | 77.08 | 86.63 | 0.8866 | 1.1144 | 0.3109 |
| 150 | 74.94 | 89.24 | 1.1066 | 1.3008 | 0.3629 |
| 200 | 69.25 | 95.55 | 1.5256 | 1.6163 | 0.4509 |
| 250 | 61.83 | 103.08 | 1.9147 | 1.8708 | 0.5219 |
| 300 | 52.80 | 111.60 | 2.2745 | 2.0746 | 0.5788 |
| 350 | 42.27 | 120.90 | 2.6069 | 2.2362 | 0.6239 |
| 400 | 30.37 | 130.82 | 2.9142 | 2.3640 | 0.6595 |
| 450 | 17.19 | 141.23 | 3.1987 | 2.4653 | 0.6878 |
| 500 | 2.83 | 152.03 | 3.4628 | 2.5461 | 0.7103 |
| 600 | −29.10 | 174.52 | 3.9381 | 2.6637 | 0.7431 |
| 700 | −64.87 | 197.83 | 4.3550 | 2.7425 | 0.7651 |
| 800 | −104.02 | 221.71 | 4.7250 | 2.7973 | 0.7804 |
| 900 | −146.20 | 246.00 | 5.0569 | 2.8367 | 0.7914 |
| 1000 | −191.09 | 270.57 | 5.3573 | 2.8658 | 0.7995 |

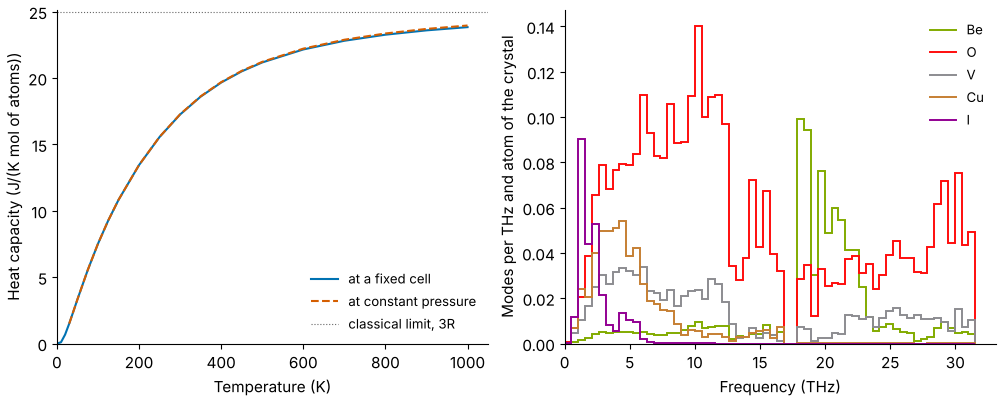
The lattice's heat capacity in S2 (left), and the density of the phonons from which it comes, divided among the elements by their shares of each mode's kinetic energy (right).

#### Stiffness

The cell was strained by ±0.6% in each of the six Voigt directions, with shears as engineering strains, and its atoms were relaxed each time. x, y and z are the Cartesian axes in which the conventional cell's unit vectors are a = (1.000, 0.000, 0.000), b = (0.027, 1.000, 0.000), c = (0.010, 0.029, 1.000). Stresses are in GPa, and positive in tension.

| Strain | xx | yy | zz | yz | xz | xy | Energy (meV/atom) | Largest shift (Å) |
| --- | --- | --- | --- | --- | --- | --- | --- | --- |
| +xx | 0.403 | 0.093 | 0.155 | 0.021 | −0.056 | −0.034 | 0.113 | 0.024 |
| −xx | −0.410 | −0.096 | −0.158 | −0.019 | 0.059 | 0.035 | 0.114 | 0.023 |
| +yy | 0.095 | 0.316 | 0.131 | 0.061 | −0.027 | −0.034 | 0.087 | 0.025 |
| −yy | −0.094 | −0.320 | −0.131 | −0.061 | 0.028 | 0.035 | 0.088 | 0.025 |
| +zz | 0.154 | 0.130 | 0.588 | 0.069 | −0.046 | −0.014 | 0.164 | 0.021 |
| −zz | −0.157 | −0.132 | −0.590 | −0.071 | 0.049 | 0.016 | 0.164 | 0.021 |
| +yz | 0.020 | 0.062 | 0.071 | 0.158 | −0.021 | −0.003 | 0.043 | 0.015 |
| −yz | −0.020 | −0.060 | −0.070 | −0.158 | 0.020 | 0.003 | 0.046 | 0.015 |
| +xz | −0.058 | −0.027 | −0.049 | −0.020 | 0.208 | 0.027 | 0.057 | 0.012 |
| −xz | 0.058 | 0.027 | 0.049 | 0.021 | −0.207 | −0.028 | 0.057 | 0.012 |
| +xy | −0.034 | −0.034 | −0.014 | −0.003 | 0.027 | 0.135 | 0.040 | 0.022 |
| −xy | 0.036 | 0.035 | 0.017 | 0.004 | −0.028 | −0.136 | 0.040 | 0.022 |

Each column of the stiffness is the difference between two such stresses over 0.012. So C₁₁ = (0.403 − (−0.410))/0.012 = 67.7 GPa. Making the matrix symmetric and giving it the relaxed structure's symmetry changes no entry by more than 0.1 GPa.

| C (GPa) | xx | yy | zz | yz | xz | xy |
| --- | --- | --- | --- | --- | --- | --- |
| xx | 67.7 | 15.8 | 26.0 | 3.4 | −9.6 | −5.8 |
| yy | 15.8 | 53.0 | 21.8 | 10.2 | −4.5 | −5.7 |
| zz | 26.0 | 21.8 | 98.2 | 11.7 | −8.1 | −2.5 |
| yz | 3.4 | 10.2 | 11.7 | 26.3 | −3.4 | −0.6 |
| xz | −9.6 | −4.5 | −8.1 | −3.4 | 34.6 | 4.6 |
| xy | −5.8 | −5.7 | −2.5 | −0.6 | 4.6 | 22.6 |

Its least eigenvalue is 19.7 GPa, so it resists every strain. Its inverse is the compliance S, and one over the sum of S's upper left nine entries is the static bulk modulus under even pressure, 31.0 GPa.

#### Grüneisen parameters

The force constants were calculated again in each of the twelve strained cells. A mode with eigenvector e and angular frequency ω then has γᵢ = −⟨e|∂D/∂εᵢ|e⟩/(2ω²) = −∂ln ω/∂εᵢ, where D is the dynamical matrix, and its volume parameter is the mean of γ along x, y and z. The optical modes at Γ are these. Modes within 0.005 THz share their mean. No separate long-range electric term is added to the phonons, so the splitting of longitudinal from transverse optical modes is missing at Γ and rough near it.

| Mode | THz | Mostly | γ xx | γ yy | γ zz | γ volume |
| --- | --- | --- | --- | --- | --- | --- |
| 4 | 1.30 | I 57% | 0.28 | −2.78 | 0.66 | −0.61 |
| 5 | 1.40 | I 83% | 0.59 | −0.93 | 0.19 | −0.05 |
| 6 | 1.74 | I 67% | 0.47 | 0.78 | 0.42 | 0.55 |
| 7 | 2.02 | I 40% | −0.20 | 0.39 | −0.02 | 0.06 |
| 8 | 2.30 | Cu 36% | −1.20 | −1.00 | −0.45 | −0.88 |
| 9 | 2.35 | I 62% | 0.05 | 1.45 | −0.52 | 0.33 |
| 10 | 2.44 | O 37% | −0.21 | −0.49 | 0.30 | −0.13 |
| 11 | 2.63 | O 47% | 0.01 | 0.39 | −0.03 | 0.12 |
| 12 | 2.73 | O 58% | −0.26 | −0.52 | −0.49 | −0.42 |
| 13 | 2.77 | O 35% | 0.11 | −0.13 | −0.20 | −0.07 |
| 14 | 3.04 | O 69% | 0.42 | −0.68 | −0.52 | −0.26 |
| 15 | 3.16 | Cu 41% | 0.36 | −0.76 | −0.48 | −0.29 |
| 16 | 3.28 | Cu 48% | 1.03 | −0.30 | 1.06 | 0.60 |
| 17 | 3.35 | Cu 76% | 0.02 | −0.02 | 0.17 | 0.06 |
| 18 | 3.54 | O 58% | −0.77 | 0.08 | 0.14 | −0.18 |
| 19 | 3.59 | O 55% | 0.21 | 0.28 | 0.09 | 0.19 |
| 20 | 3.84 | O 56% | 0.32 | −0.38 | 0.25 | 0.06 |
| 21 | 3.88 | Cu 48% | 0.23 | −0.50 | 0.33 | 0.02 |
| 22 | 4.13 | O 55% | 0.04 | −0.04 | −0.24 | −0.08 |
| 23 | 4.35 | Cu 52% | 0.08 | 1.44 | 0.26 | 0.59 |
| 24 | 4.39 | O 42% | 0.13 | 0.28 | 0.09 | 0.17 |
| 25 | 4.55 | O 46% | 0.23 | 0.06 | −0.03 | 0.09 |
| 26 | 4.76 | O 56% | 0.26 | 0.08 | 0.26 | 0.20 |
| 27 | 5.07 | O 50% | 0.19 | 0.13 | 0.03 | 0.12 |
| 28 | 5.13 | Cu 45% | 0.16 | 0.33 | 0.10 | 0.20 |
| 29 | 5.18 | O 43% | 0.07 | 0.02 | −0.05 | 0.01 |
| 30 | 5.34 | O 50% | −0.16 | 0.03 | 0.34 | 0.07 |
| 31 | 5.49 | O 37% | 0.07 | −0.04 | 0.43 | 0.15 |
| 32 | 5.55 | O 46% | −0.29 | 0.05 | 0.14 | −0.03 |
| 33 | 5.71 | O 56% | 0.22 | 0.23 | 0.30 | 0.25 |
| 34 | 5.84 | O 59% | 0.03 | 0.27 | 0.19 | 0.16 |
| 35 | 6.00 | O 74% | 0.11 | 0.24 | 0.26 | 0.20 |
| 36 | 6.04 | O 59% | 0.14 | 0.40 | 0.12 | 0.22 |
| 37 | 6.20 | O 47% | 0.09 | 0.18 | 0.15 | 0.14 |
| 38 | 6.24 | O 64% | 0.36 | 0.20 | 0.19 | 0.25 |
| 39 | 6.34 | O 69% | 0.91 | 0.22 | 0.91 | 0.68 |
| 40 | 6.43 | O 83% | 0.18 | 0.07 | −0.05 | 0.07 |
| 41 | 6.67 | O 73% | 0.02 | 0.06 | 0.16 | 0.08 |
| 42 | 6.86 | O 67% | 0.62 | 0.08 | 0.32 | 0.34 |
| 43 | 7.21 | O 70% | −0.69 | 0.04 | 0.61 | −0.01 |
| 44 | 7.36 | O 70% | 0.71 | 0.22 | 0.76 | 0.56 |
| 45 | 7.46 | O 63% | 0.08 | 0.07 | 0.11 | 0.08 |
| 46 | 7.76 | O 67% | 0.12 | 0.33 | 0.59 | 0.35 |
| 47 | 7.98 | O 75% | 0.03 | −0.24 | 0.10 | −0.04 |
| 48 | 8.03 | O 77% | 0.24 | 0.44 | 0.51 | 0.40 |
| 49 | 8.07 | O 66% | 0.28 | 0.05 | 0.29 | 0.21 |
| 50 | 8.24 | O 74% | −0.03 | −0.22 | 0.13 | −0.04 |
| 51 | 8.57 | O 74% | 0.19 | 0.43 | 0.42 | 0.35 |
| 52 | 8.95 | O 76% | 0.11 | 0.22 | 0.16 | 0.16 |
| 53 | 8.98 | O 73% | 0.24 | 0.04 | 0.21 | 0.16 |
| 54 | 9.19 | O 71% | −0.25 | 0.23 | 0.07 | 0.02 |
| 55 | 9.39 | O 78% | 0.32 | 0.27 | 0.37 | 0.32 |
| 56 | 9.68 | O 77% | 0.24 | 0.40 | 0.39 | 0.34 |
| 57 | 9.91 | O 77% | 0.08 | 0.10 | 0.29 | 0.16 |
| 58 | 10.06 | O 73% | 0.29 | 0.27 | 0.25 | 0.27 |
| 59 | 10.15 | O 82% | 0.04 | −0.08 | 0.13 | 0.03 |
| 60 | 10.20 | O 79% | −0.14 | −0.05 | 0.14 | −0.01 |
| 61 | 10.41 | O 71% | −0.13 | 0.11 | 0.17 | 0.05 |
| 62 | 10.60 | O 74% | 0.12 | 0.21 | 0.09 | 0.14 |
| 63 | 10.67 | O 80% | −0.02 | −0.03 | 0.75 | 0.23 |
| 64 | 10.76 | O 78% | 0.13 | 0.11 | 0.38 | 0.21 |
| 65 | 11.08 | O 70% | 0.35 | 0.32 | 0.37 | 0.35 |
| 66 | 11.14 | O 73% | 0.36 | 0.18 | 0.15 | 0.23 |
| 67 | 11.27 | O 76% | 0.51 | 0.42 | 0.31 | 0.42 |
| 68 | 11.57 | O 68% | 0.39 | 0.30 | 0.32 | 0.34 |
| 69 | 11.62 | O 78% | 0.22 | 0.05 | 0.25 | 0.17 |
| 70 | 11.71 | O 72% | 0.21 | 0.30 | 0.31 | 0.27 |
| 71 | 11.79 | O 71% | 0.74 | 0.47 | 0.23 | 0.48 |
| 72 | 11.91 | O 81% | 0.37 | 0.26 | 0.14 | 0.26 |
| 73 | 12.41 | O 87% | 0.41 | 0.22 | 0.37 | 0.33 |
| 74 | 12.59 | O 69% | 0.39 | 0.32 | 0.37 | 0.36 |
| 75 | 13.07 | O 72% | 0.44 | 0.39 | 0.44 | 0.42 |
| 76 | 13.60 | O 76% | 1.01 | 0.94 | 0.34 | 0.76 |
| 77 | 14.13 | O 83% | 1.30 | 0.72 | 0.65 | 0.89 |
| 78 | 14.30 | O 81% | 0.58 | 0.34 | 0.85 | 0.59 |
| 79 | 14.60 | O 85% | 0.42 | 0.69 | 0.17 | 0.43 |
| 80 | 15.01 | O 75% | 0.49 | 0.58 | 0.36 | 0.48 |
| 81 | 15.43 | O 77% | 0.34 | 0.71 | 0.20 | 0.42 |
| 82 | 15.73 | O 78% | 0.40 | 0.49 | 0.50 | 0.46 |
| 83 | 15.94 | O 81% | 0.38 | 0.62 | 0.16 | 0.39 |
| 84 | 16.71 | O 72% | −0.10 | 0.45 | −0.74 | −0.13 |
| 85 | 17.95 | Be 76% | 0.40 | 0.34 | 0.85 | 0.53 |
| 86 | 18.07 | Be 77% | 0.27 | 0.25 | 0.53 | 0.35 |
| 87 | 18.29 | Be 69% | 0.33 | 0.37 | 0.82 | 0.51 |
| 88 | 18.49 | Be 69% | 0.45 | 0.30 | 0.50 | 0.42 |
| 89 | 18.68 | Be 71% | 0.43 | 0.54 | 0.66 | 0.54 |
| 90 | 18.75 | Be 72% | 0.37 | 0.26 | 0.96 | 0.53 |
| 91 | 19.31 | Be 69% | 0.39 | 0.36 | 0.69 | 0.48 |
| 92 | 19.47 | Be 69% | 0.82 | 0.71 | 1.41 | 0.98 |
| 93 | 19.72 | Be 70% | 0.94 | 0.74 | 1.72 | 1.13 |
| 94 | 19.83 | Be 65% | 0.65 | 0.38 | 1.10 | 0.71 |
| 95 | 20.38 | Be 60% | 0.84 | 0.38 | 1.11 | 0.78 |
| 96 | 20.46 | Be 72% | 0.63 | 0.53 | 1.03 | 0.73 |
| 97 | 20.66 | Be 58% | 0.76 | 0.90 | 1.40 | 1.02 |
| 98 | 20.90 | Be 56% | 0.73 | 0.38 | 0.80 | 0.64 |
| 99 | 21.22 | Be 76% | 0.65 | 0.39 | 1.19 | 0.74 |
| 100 | 21.54 | O 54% | 0.56 | 0.49 | 0.95 | 0.66 |
| 101 | 21.95 | Be 60% | 0.92 | 0.56 | 0.91 | 0.79 |
| 102 | 22.13 | Be 51% | 0.55 | 0.58 | 1.12 | 0.75 |
| 103 | 22.29 | O 45% | 0.69 | 0.49 | 0.84 | 0.67 |
| 104 | 22.54 | Be 51% | 0.14 | 0.47 | 0.51 | 0.37 |
| 105 | 22.98 | O 54% | 0.60 | 0.41 | 0.85 | 0.62 |
| 106 | 23.38 | O 57% | 0.44 | 0.50 | 0.84 | 0.59 |
| 107 | 23.86 | O 68% | 0.34 | 0.25 | 0.49 | 0.36 |
| 108 | 24.63 | O 64% | 0.29 | 0.27 | 0.70 | 0.42 |
| 109 | 24.93 | O 60% | 0.26 | 0.27 | 0.46 | 0.33 |
| 110 | 25.41 | O 69% | 0.30 | 0.22 | 0.47 | 0.33 |
| 111 | 25.61 | O 68% | 0.16 | 0.13 | 0.18 | 0.16 |
| 112 | 25.67 | O 67% | 0.55 | 0.27 | 0.51 | 0.44 |
| 113 | 26.40 | O 72% | 0.35 | 0.32 | 0.43 | 0.37 |
| 114 | 27.10 | O 68% | 0.14 | 0.11 | 0.27 | 0.17 |
| 115 | 27.40 | O 70% | 0.02 | 0.18 | 0.26 | 0.15 |
| 116 | 28.06 | O 78% | 0.06 | −0.06 | 0.31 | 0.10 |
| 117 | 28.19 | O 76% | 0.16 | 0.16 | 0.30 | 0.20 |
| 118 | 28.67 | O 77% | 0.10 | −0.06 | 0.27 | 0.10 |
| 119 | 29.13 | O 83% | 0.00 | −0.02 | 0.22 | 0.07 |
| 120 | 29.22 | O 77% | 0.07 | 0.13 | 0.33 | 0.17 |
| 121 | 29.52 | O 77% | 0.05 | 0.07 | 0.45 | 0.19 |
| 122 | 30.01 | O 76% | 0.18 | −0.04 | 0.26 | 0.13 |
| 123 | 30.29 | O 80% | 0.38 | 0.13 | 0.15 | 0.22 |
| 124 | 30.41 | O 78% | −0.09 | 0.27 | 0.17 | 0.11 |
| 125 | 30.75 | O 79% | 0.35 | 0.03 | 0.19 | 0.19 |
| 126 | 31.24 | O 78% | 0.12 | 0.04 | 0.13 | 0.10 |

Over the whole mesh, with the branches numbered by frequency at each wave vector:

| Branch | Range (THz) | Mean γ | Its standard deviation | Heat capacity at 300 K (k) | Mostly |
| --- | --- | --- | --- | --- | --- |
| 1 | 0.29 to 1.24 | −0.79 | 0.53 | 0.998 | I 51% |
| 2 | 0.41 to 1.42 | −0.35 | 0.47 | 0.997 | I 57% |
| 3 | 0.61 to 1.53 | 0.05 | 0.33 | 0.996 | I 61% |
| 4 | 1.29 to 1.67 | 0.21 | 0.38 | 0.995 | I 58% |
| 5 | 1.40 to 1.85 | −0.03 | 0.47 | 0.994 | I 47% |
| 6 | 1.74 to 2.02 | −0.12 | 0.32 | 0.992 | O 36% |
| 7 | 1.93 to 2.21 | −0.22 | 0.36 | 0.991 | O 36% |
| 8 | 2.04 to 2.38 | −0.17 | 0.43 | 0.990 | O 34% |
| 9 | 2.15 to 2.48 | −0.09 | 0.43 | 0.989 | I 33% |
| 10 | 2.30 to 2.58 | −0.10 | 0.31 | 0.987 | O 36% |
| 11 | 2.43 to 2.78 | −0.09 | 0.30 | 0.986 | O 41% |
| 12 | 2.58 to 2.88 | −0.18 | 0.29 | 0.984 | O 42% |
| 13 | 2.75 to 3.03 | −0.16 | 0.28 | 0.983 | O 42% |
| 14 | 2.89 to 3.13 | 0.05 | 0.30 | 0.981 | O 44% |
| 15 | 2.96 to 3.21 | 0.04 | 0.27 | 0.980 | O 42% |
| 16 | 3.08 to 3.38 | 0.06 | 0.27 | 0.978 | O 40% |
| 17 | 3.21 to 3.55 | 0.08 | 0.25 | 0.976 | O 41% |
| 18 | 3.42 to 3.67 | 0.06 | 0.20 | 0.973 | O 48% |
| 19 | 3.59 to 3.79 | 0.05 | 0.24 | 0.971 | O 46% |
| 20 | 3.69 to 3.95 | 0.07 | 0.22 | 0.969 | O 46% |
| 21 | 3.83 to 4.06 | 0.09 | 0.21 | 0.967 | O 44% |
| 22 | 3.95 to 4.21 | 0.11 | 0.17 | 0.965 | O 45% |
| 23 | 4.15 to 4.37 | 0.17 | 0.18 | 0.962 | O 45% |
| 24 | 4.24 to 4.50 | 0.30 | 0.18 | 0.960 | O 39% |
| 25 | 4.40 to 4.62 | 0.28 | 0.16 | 0.958 | O 37% |
| 26 | 4.47 to 4.78 | 0.16 | 0.15 | 0.955 | O 49% |
| 27 | 4.61 to 5.05 | 0.10 | 0.16 | 0.953 | O 50% |
| 28 | 4.72 to 5.13 | 0.09 | 0.13 | 0.950 | O 51% |
| 29 | 4.90 to 5.23 | 0.06 | 0.14 | 0.947 | O 48% |
| 30 | 5.02 to 5.39 | 0.13 | 0.13 | 0.944 | O 43% |
| 31 | 5.18 to 5.50 | 0.19 | 0.12 | 0.942 | O 41% |
| 32 | 5.31 to 5.65 | 0.14 | 0.11 | 0.939 | O 48% |
| 33 | 5.49 to 5.74 | 0.22 | 0.14 | 0.936 | O 53% |
| 34 | 5.65 to 5.91 | 0.17 | 0.11 | 0.932 | O 59% |
| 35 | 5.80 to 6.02 | 0.16 | 0.11 | 0.929 | O 59% |
| 36 | 5.92 to 6.16 | 0.18 | 0.12 | 0.925 | O 61% |
| 37 | 6.06 to 6.30 | 0.25 | 0.14 | 0.922 | O 65% |
| 38 | 6.14 to 6.46 | 0.24 | 0.12 | 0.919 | O 66% |
| 39 | 6.32 to 6.60 | 0.25 | 0.12 | 0.916 | O 67% |
| 40 | 6.50 to 6.82 | 0.26 | 0.13 | 0.911 | O 66% |
| 41 | 6.65 to 6.99 | 0.24 | 0.14 | 0.907 | O 66% |
| 42 | 6.79 to 7.15 | 0.23 | 0.13 | 0.902 | O 64% |
| 43 | 7.02 to 7.33 | 0.25 | 0.13 | 0.896 | O 66% |
| 44 | 7.26 to 7.65 | 0.26 | 0.15 | 0.891 | O 68% |
| 45 | 7.36 to 7.84 | 0.20 | 0.11 | 0.886 | O 69% |
| 46 | 7.60 to 7.95 | 0.24 | 0.12 | 0.880 | O 68% |
| 47 | 7.81 to 8.07 | 0.25 | 0.13 | 0.876 | O 69% |
| 48 | 7.97 to 8.24 | 0.26 | 0.09 | 0.872 | O 73% |
| 49 | 8.06 to 8.42 | 0.23 | 0.10 | 0.867 | O 71% |
| 50 | 8.25 to 8.59 | 0.17 | 0.11 | 0.861 | O 72% |
| 51 | 8.46 to 8.73 | 0.18 | 0.09 | 0.856 | O 74% |
| 52 | 8.62 to 9.07 | 0.11 | 0.09 | 0.849 | O 78% |
| 53 | 8.90 to 9.20 | 0.11 | 0.08 | 0.843 | O 76% |
| 54 | 9.06 to 9.37 | 0.12 | 0.08 | 0.837 | O 73% |
| 55 | 9.28 to 9.63 | 0.13 | 0.08 | 0.830 | O 73% |
| 56 | 9.48 to 9.77 | 0.13 | 0.11 | 0.825 | O 75% |
| 57 | 9.57 to 9.93 | 0.14 | 0.08 | 0.820 | O 75% |
| 58 | 9.78 to 10.10 | 0.14 | 0.09 | 0.813 | O 75% |
| 59 | 9.91 to 10.17 | 0.17 | 0.09 | 0.809 | O 78% |
| 60 | 10.10 to 10.32 | 0.19 | 0.08 | 0.804 | O 79% |
| 61 | 10.20 to 10.47 | 0.21 | 0.08 | 0.800 | O 78% |
| 62 | 10.39 to 10.63 | 0.22 | 0.07 | 0.795 | O 78% |
| 63 | 10.49 to 10.77 | 0.21 | 0.07 | 0.791 | O 78% |
| 64 | 10.65 to 10.97 | 0.21 | 0.06 | 0.784 | O 76% |
| 65 | 10.84 to 11.17 | 0.22 | 0.06 | 0.777 | O 76% |
| 66 | 10.96 to 11.24 | 0.24 | 0.07 | 0.772 | O 74% |
| 67 | 11.20 to 11.44 | 0.33 | 0.09 | 0.766 | O 73% |
| 68 | 11.35 to 11.59 | 0.30 | 0.08 | 0.760 | O 72% |
| 69 | 11.59 to 11.77 | 0.31 | 0.12 | 0.754 | O 75% |
| 70 | 11.67 to 11.93 | 0.36 | 0.14 | 0.750 | O 73% |
| 71 | 11.77 to 12.08 | 0.31 | 0.11 | 0.743 | O 73% |
| 72 | 11.93 to 12.28 | 0.25 | 0.05 | 0.737 | O 76% |
| 73 | 12.28 to 12.56 | 0.38 | 0.08 | 0.729 | O 79% |
| 74 | 12.38 to 12.63 | 0.38 | 0.04 | 0.723 | O 76% |
| 75 | 12.67 to 13.09 | 0.46 | 0.05 | 0.708 | O 74% |
| 76 | 13.51 to 13.74 | 0.71 | 0.08 | 0.684 | O 76% |
| 77 | 14.05 to 14.23 | 0.74 | 0.11 | 0.664 | O 82% |
| 78 | 14.20 to 14.36 | 0.67 | 0.08 | 0.659 | O 81% |
| 79 | 14.62 to 14.76 | 0.51 | 0.06 | 0.644 | O 83% |
| 80 | 14.96 to 15.12 | 0.41 | 0.07 | 0.630 | O 77% |
| 81 | 15.32 to 15.51 | 0.35 | 0.09 | 0.616 | O 76% |
| 82 | 15.62 to 15.81 | 0.60 | 0.08 | 0.606 | O 79% |
| 83 | 15.78 to 15.99 | 0.36 | 0.05 | 0.598 | O 80% |
| 84 | 16.61 to 16.74 | −0.13 | 0.01 | 0.571 | O 71% |
| 85 | 17.95 to 18.18 | 0.41 | 0.05 | 0.520 | Be 74% |
| 86 | 18.08 to 18.28 | 0.50 | 0.06 | 0.516 | Be 74% |
| 87 | 18.27 to 18.40 | 0.45 | 0.06 | 0.511 | Be 72% |
| 88 | 18.45 to 18.60 | 0.43 | 0.03 | 0.504 | Be 70% |
| 89 | 18.59 to 18.74 | 0.46 | 0.03 | 0.499 | Be 70% |
| 90 | 18.75 to 18.94 | 0.61 | 0.02 | 0.493 | Be 69% |
| 91 | 19.26 to 19.49 | 0.57 | 0.08 | 0.475 | Be 69% |
| 92 | 19.48 to 19.69 | 0.98 | 0.12 | 0.468 | Be 70% |
| 93 | 19.70 to 19.91 | 0.98 | 0.13 | 0.462 | Be 67% |
| 94 | 19.84 to 20.12 | 0.70 | 0.06 | 0.454 | Be 62% |
| 95 | 20.34 to 20.47 | 0.74 | 0.02 | 0.440 | Be 64% |
| 96 | 20.44 to 20.65 | 0.76 | 0.07 | 0.436 | Be 71% |
| 97 | 20.67 to 20.96 | 0.89 | 0.07 | 0.427 | Be 63% |
| 98 | 20.91 to 21.21 | 0.79 | 0.04 | 0.418 | Be 65% |
| 99 | 21.22 to 21.52 | 0.70 | 0.07 | 0.410 | Be 62% |
| 100 | 21.56 to 21.81 | 0.67 | 0.04 | 0.400 | O 50% |
| 101 | 21.85 to 22.07 | 0.80 | 0.07 | 0.390 | Be 59% |
| 102 | 22.05 to 22.29 | 0.73 | 0.08 | 0.384 | Be 47% |
| 103 | 22.29 to 22.57 | 0.53 | 0.08 | 0.376 | O 43% |
| 104 | 22.54 to 22.85 | 0.47 | 0.05 | 0.369 | O 43% |
| 105 | 22.80 to 23.48 | 0.55 | 0.05 | 0.356 | O 54% |
| 106 | 23.15 to 23.76 | 0.49 | 0.06 | 0.344 | O 62% |
| 107 | 23.81 to 24.50 | 0.42 | 0.03 | 0.328 | O 64% |
| 108 | 24.49 to 24.82 | 0.40 | 0.04 | 0.313 | O 62% |
| 109 | 24.79 to 25.25 | 0.39 | 0.04 | 0.304 | O 63% |
| 110 | 25.07 to 25.62 | 0.36 | 0.04 | 0.294 | O 66% |
| 111 | 25.54 to 26.02 | 0.28 | 0.06 | 0.285 | O 69% |
| 112 | 25.72 to 26.43 | 0.33 | 0.05 | 0.276 | O 69% |
| 113 | 26.38 to 26.79 | 0.31 | 0.04 | 0.266 | O 70% |
| 114 | 27.07 to 27.30 | 0.19 | 0.01 | 0.251 | O 70% |
| 115 | 27.40 to 27.89 | 0.17 | 0.02 | 0.241 | O 70% |
| 116 | 27.94 to 28.23 | 0.10 | 0.04 | 0.231 | O 76% |
| 117 | 28.21 to 28.62 | 0.14 | 0.03 | 0.223 | O 77% |
| 118 | 28.63 to 28.94 | 0.15 | 0.03 | 0.217 | O 77% |
| 119 | 28.90 to 29.17 | 0.15 | 0.03 | 0.211 | O 79% |
| 120 | 29.18 to 29.51 | 0.15 | 0.02 | 0.206 | O 79% |
| 121 | 29.36 to 29.78 | 0.14 | 0.03 | 0.202 | O 78% |
| 122 | 29.85 to 30.20 | 0.13 | 0.02 | 0.192 | O 80% |
| 123 | 30.11 to 30.35 | 0.13 | 0.03 | 0.189 | O 79% |
| 124 | 30.37 to 30.77 | 0.14 | 0.02 | 0.183 | O 78% |
| 125 | 30.77 to 31.17 | 0.22 | 0.02 | 0.175 | O 77% |
| 126 | 31.13 to 31.53 | 0.10 | 0.02 | 0.170 | O 77% |

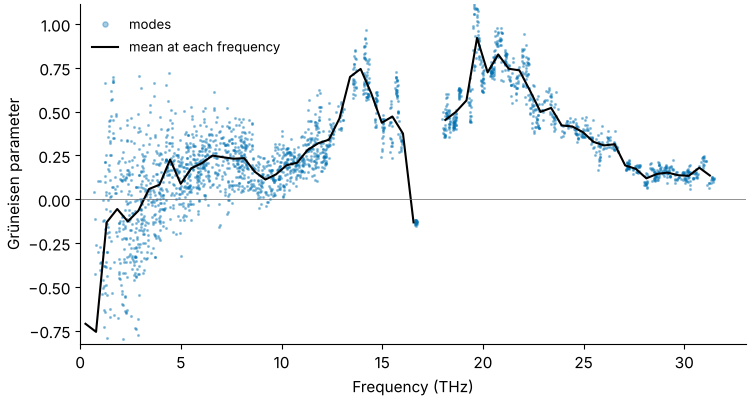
The volume Grüneisen parameters of 2,500 modes of S2 picked at random from the mesh, of which 17 lie outside the plot. A positive one softens as the crystal swells. Modes with a negative one hold 16.6% of the heat capacity at 300 K.

#### Expansion to first order

Warming at a fixed cell builds up a thermal pressure, positive in compression, whose slope with temperature is Σ c·γᵢ/V over the modes, where c is a mode's heat capacity. Letting the cell yield turns that into α = S·Σ c·γ/V. At 300 K, Cv = 2.0746 k per atom and V = 14.625 Å³ per atom, so Cv/V = 1.9585 MPa/K.

| Direction | γ, weighted by heat capacity | Thermal pressure's slope (MPa/K) | α (10⁻⁶/K) |
| --- | --- | --- | --- |
| xx | 0.224 | 0.440 | 4.85 |
| yy | 0.145 | 0.284 | 3.32 |
| zz | 0.262 | 0.512 | 3.29 |
| yz | 0.039 | 0.076 | −0.56 |
| xz | −0.062 | −0.122 | −2.05 |
| xy | 0.056 | 0.110 | 7.70 |

The first three add up to a volume coefficient of 11.5×10⁻⁶/K, and the shears are engineering strains. The tensor's principal values are 0.1, 3.2, 8.2×10⁻⁶/K. Zero-point motion alone swells the static cell by 0.80% in volume. The heat capacity at constant pressure adds T·V·α·C·α, which is 0.0018 k per atom at 300 K.

| T (K) | γ = αBV/Cv | α along a (10⁻⁶/K) | along b | along c | α volume | Volume over the static one (%) | Cp (J/(K mol of atoms)) |
| --- | --- | --- | --- | --- | --- | --- | --- |
| 30 | −0.144 | 0.66 | −0.96 | −0.41 | −0.79 | 0.800 | 1.501 |
| 40 | −0.082 | 0.91 | −1.01 | −0.49 | −0.72 | 0.799 | 2.406 |
| 50 | −0.040 | 1.12 | −0.97 | −0.48 | −0.49 | 0.798 | 3.324 |
| 75 | 0.022 | 1.55 | −0.67 | −0.23 | 0.45 | 0.798 | 5.527 |
| 100 | 0.060 | 1.92 | −0.21 | 0.15 | 1.65 | 0.801 | 7.513 |
| 125 | 0.088 | 2.31 | 0.32 | 0.55 | 2.98 | 0.807 | 9.267 |
| 150 | 0.110 | 2.72 | 0.89 | 0.96 | 4.37 | 0.816 | 10.818 |
| 200 | 0.144 | 3.53 | 1.96 | 1.79 | 7.10 | 0.845 | 13.444 |
| 250 | 0.167 | 4.26 | 2.84 | 2.58 | 9.50 | 0.886 | 15.564 |
| 300 | 0.181 | 4.85 | 3.53 | 3.26 | 11.46 | 0.939 | 17.264 |
| 350 | 0.191 | 5.32 | 4.04 | 3.81 | 13.00 | 1.000 | 18.615 |
| 400 | 0.197 | 5.69 | 4.43 | 4.25 | 14.20 | 1.068 | 19.685 |
| 450 | 0.201 | 5.97 | 4.73 | 4.61 | 15.14 | 1.142 | 20.535 |
| 500 | 0.205 | 6.20 | 4.96 | 4.89 | 15.88 | 1.219 | 21.214 |
| 600 | 0.209 | 6.53 | 5.29 | 5.30 | 16.94 | 1.384 | 22.208 |
| 700 | 0.211 | 6.75 | 5.50 | 5.57 | 17.64 | 1.557 | 22.879 |
| 800 | 0.212 | 6.89 | 5.64 | 5.76 | 18.12 | 1.736 | 23.350 |
| 900 | 0.214 | 7.00 | 5.74 | 5.90 | 18.46 | 1.919 | 23.693 |
| 1000 | 0.214 | 7.08 | 5.82 | 6.00 | 18.71 | 2.105 | 23.950 |

Under 30 K the mesh is too coarse for the few modes that count.

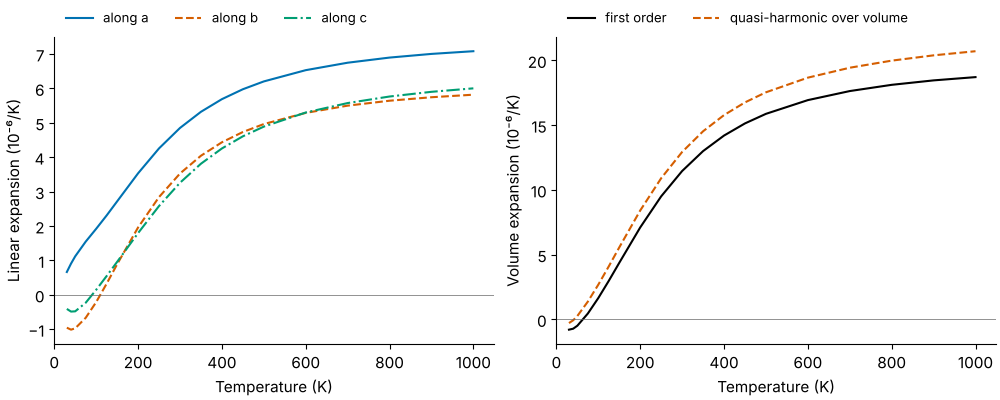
The coefficients of thermal expansion of S2, along the conventional cell's axes to first order (left) and of its volume (right). The quasi-harmonic curve ends where its least free energy leaves the volumes in the fit, or at 1,000 K.

#### The quasi-harmonic approximation over volume

At each of these volumes the cell's shape and the atoms were relaxed in the static potential, and the phonons were calculated again. Energies are in meV per atom, the static one being measured from the static minimum.

| Change (%) | Volume (Å³/atom) | Static energy | Static pressure (GPa) | Lowest mode (THz) | Mean (THz) | Phonons' free energy at 0 K | 300 K | 600 K | 900 K | In the fit |
| --- | --- | --- | --- | --- | --- | --- | --- | --- | --- | --- |
| −3.5 | 14.113 | 1.77 | 1.123 | 0.29 | 13.177 | 81.75 | 53.79 | −27.60 | −144.09 | yes |
| −2.0 | 14.332 | 0.57 | 0.631 | 0.28 | 13.125 | 81.42 | 53.37 | −28.22 | −144.96 | yes |
| −1.0 | 14.478 | 0.14 | 0.312 | 0.29 | 13.088 | 81.19 | 53.09 | −28.65 | −145.56 | yes |
| 0.0 | 14.625 | 0.00 | 0.000 | 0.29 | 13.051 | 80.96 | 52.80 | −29.10 | −146.20 | yes |
| 1.0 | 14.771 | 0.14 | −0.307 | 0.28 | 13.014 | 80.73 | 52.52 | −29.51 | −146.76 | yes |
| 2.0 | 14.917 | 0.56 | −0.611 | 0.29 | 12.977 | 80.50 | 52.26 | −29.89 | −147.28 | yes |
| 3.5 | 15.136 | 1.71 | −1.062 | 0.29 | 12.918 | 80.13 | 51.82 | −30.53 | −148.18 | yes |
| 5.0 | 15.356 | 3.47 | −1.510 | 0.29 | 12.857 | 79.76 | 51.39 | −31.16 | −149.05 | yes |
| 7.0 | 15.648 | 6.76 | −2.102 | 0.30 | 12.771 | 79.23 | 50.78 | −32.06 | −150.29 | yes |
| 9.5 | 16.014 | 12.40 | −2.833 | 0.30 | 12.658 | 78.53 | 49.97 | −33.24 | −151.92 | yes |

The static energy is fitted by a third-order Birch–Murnaghan curve, which gives the calculated pressures within 0.03 GPa, and the phonons' free energy by a parabola, which misses it at 300 K by at most 0.025 meV per atom. Their sum F is least at the equilibrium volume. There B = V·∂²F/∂V², α = (∂s/∂V)/B with s the entropy, and Cp = Cv + T·V·B·α².

| T (K) | Volume (Å³/atom) | B (GPa) | α volume (10⁻⁶/K) | The same to first order | Cp (J/(K mol of atoms)) |
| --- | --- | --- | --- | --- | --- |
| 0 | 14.7497 | 30.5 | 0.0 | 0.0 | 0.000 |
| 50 | 14.7492 | 30.5 | 0.3 | −0.5 | 3.325 |
| 75 | 14.7497 | 30.6 | 1.4 | 0.5 | 5.532 |
| 100 | 14.7501 | 30.6 | 2.7 | 1.7 | 7.523 |
| 125 | 14.7516 | 30.6 | 4.1 | 3.0 | 9.281 |
| 150 | 14.7535 | 30.6 | 5.6 | 4.4 | 10.836 |
| 200 | 14.7587 | 30.7 | 8.4 | 7.1 | 13.468 |
| 250 | 14.7658 | 30.7 | 10.9 | 9.5 | 15.591 |
| 300 | 14.7744 | 30.7 | 12.9 | 11.5 | 17.292 |
| 350 | 14.7848 | 30.7 | 14.5 | 13.0 | 18.642 |
| 400 | 14.7958 | 30.7 | 15.8 | 14.2 | 19.710 |
| 450 | 14.8081 | 30.7 | 16.8 | 15.1 | 20.558 |
| 500 | 14.8205 | 30.7 | 17.5 | 15.9 | 21.236 |
| 600 | 14.8476 | 30.7 | 18.7 | 16.9 | 22.226 |
| 700 | 14.8761 | 30.7 | 19.4 | 17.6 | 22.894 |
| 800 | 14.9056 | 30.7 | 20.0 | 18.1 | 23.363 |
| 900 | 14.9355 | 30.7 | 20.4 | 18.5 | 23.705 |
| 1000 | 14.9664 | 30.7 | 20.7 | 18.7 | 23.961 |

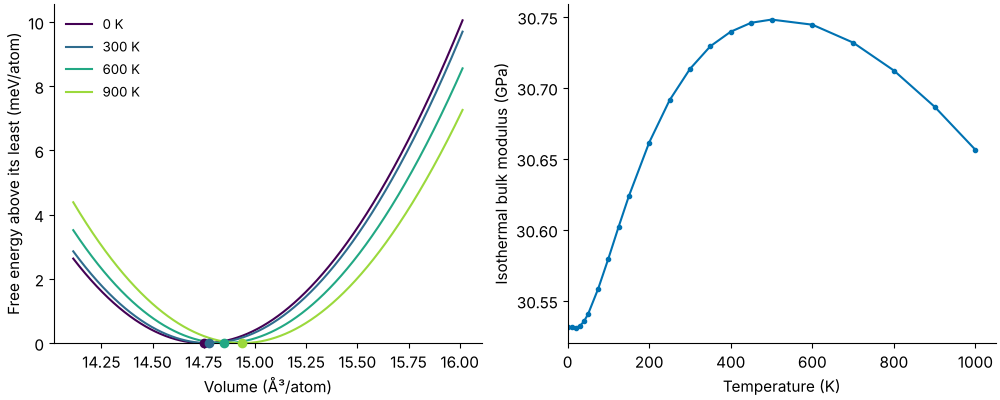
The fitted quasi-harmonic free energy of S2 against volume, each curve measured from its own lowest value, with a dot on each minimum that lies inside the range (left). The bulk modulus is the curvature at the minimum (right).

#### Error bars

The first-order calculation was repeated with a supercell of 1176 atoms, a mesh of 6×6×6 and strains of ±1.0%. Its lowest mode is 0.35 THz. At 300 K the two runs give the following.

| Run | α along a (10⁻⁶/K) | along b | along c | α volume | γ = αBV/Cv | Static B (GPa) | Cp (J/(K mol of atoms)) | Entropy (J/(K mol of atoms)) |
| --- | --- | --- | --- | --- | --- | --- | --- | --- |
| Main | 4.85 | 3.53 | 3.26 | 11.46 | 0.18 | 30.97 | 17.26 | 18.91 |
| Repeated | 3.83 | 5.48 | 3.01 | 12.26 | 0.19 | 31.01 | 17.26 | 18.91 |

The fit over volume was repeated without an outer volume.

| Fit | B (GPa) | α volume (10⁻⁶/K) |
| --- | --- | --- |
| All volumes | 30.71 | 12.93 |
| Without the smallest | 30.34 | 12.84 |
| Without the largest | 30.89 | 12.85 |

| Value | Source | Arithmetic | Change |
| --- | --- | --- | --- |
| Volume expansion, first order (10⁻⁶/K) | supercell, mesh and strain | 12.26 − 11.46 | 0.80 |
| Volume expansion, first order (10⁻⁶/K) | the two theories | 12.93 − 11.46 | 1.47 |
| Volume expansion, quasi-harmonic over volume (10⁻⁶/K) | the two theories | 11.46 − 12.93 | −1.47 |
| Volume expansion, quasi-harmonic over volume (10⁻⁶/K) | the fit's range | 12.84 − 12.93 | −0.09 |
| Grüneisen parameter, αBV/Cv | supercell, mesh and strain | 0.19 − 0.18 | 0.01 |
| Grüneisen parameter, αBV/Cv | the two theories | 1.47 × 0.0158, which is BV/Cv in 10⁶ K | 0.02 |
| Cp (J/(K mol of atoms)) | supercell, mesh and strain | 17.26 − 17.26 | 0.00 |
| Cp (J/(K mol of atoms)) | the expansion's bar | 2 × 1.67/11.46 × 0.02, which is Cp − Cv | 0.01 |
| Vibrational entropy (J/(K mol of atoms)) | supercell, mesh and strain | 18.91 − 18.91 | 0.00 |
| Static bulk modulus (GPa) | supercell, mesh and strain | 31.01 − 30.97 | 0.04 |
| Bulk modulus, quasi-harmonic over volume (GPa) | the fit's range | 30.34 − 30.71 | −0.37 |

A value's bar is the root of the sum of the squares of its changes, and at least one in the last place that is printed.

### The polymorph's values

| At 300 K | Value | Error bar | The bar covers |
| --- | --- | --- | --- |
| Volume expansion, first order (10⁻⁶/K) | 11.5 | ±1.7 | supercell, mesh and strain; the two theories |
| Volume expansion, quasi-harmonic over volume (10⁻⁶/K) | 12.9 | ±1.5 | the two theories; the fit's range |
| Grüneisen parameter, αBV/Cv | 0.18 | ±0.02 | supercell, mesh and strain; the two theories |
| Cp (J/(K mol of atoms)) | 17.26 | ±0.01 | supercell, mesh and strain; the expansion's bar |
| Vibrational entropy (J/(K mol of atoms)) | 18.91 | ±0.01 | supercell, mesh and strain |
| Static bulk modulus (GPa) | 31.0 | ±0.1 | supercell, mesh and strain |
| Bulk modulus, quasi-harmonic over volume (GPa) | 30.7 | ±0.4 | the fit's range |
| Cp (J/(g K)) | 0.579 | ±0.001 | supercell, mesh and strain; the expansion's bar |
| Debye temperature of the hot limit, from the mean square frequency (K) | 976 | not calculated | nothing |

The linear expansion of S2 at 300 K, to first order and in 10⁻⁶/K, is:

| Run | Along a | Along b | Along c | Least principal value | Middle | Greatest |
| --- | --- | --- | --- | --- | --- | --- |
| Main | 4.8 | 3.5 | 3.3 | 0.1 | 3.2 | 8.2 |
| Repeated with other settings | 3.8 | 5.5 | 3.0 | 1.3 | 2.7 | 8.2 |

As a test, six supercells were drawn from the harmonic phonons' own distribution of displacements, with zero-point motion. This is the rms force that the harmonic constants miss in them, as a share of the whole, at the first of 100, 300 and 600 K where it passes 40%. The test's supercell is smaller than the phonons', and has harmonic constants of its own. A large share need not shift an element's mean frequency much.

| T (K) | All atoms of S2 | Be | O | V | Cu | I |
| --- | --- | --- | --- | --- | --- | --- |
| 600 | 33% | 38% | 34% | 29% | 35% | 43% |

No bar covers anharmonicity beyond the quasi-harmonic level or the functional's error. The potential has no spins, so magnetic order, its heat capacity and its coupling to the lattice are left out. For I in S2 43% of the rms force isn't harmonic at 600 K, so that element's motion is rough from there. No separate long-range electric term is added to the phonons, so the splitting of longitudinal from transverse optical modes is missing at Γ and rough near it. Values above room temperature assume that the phase survives.

## Thermal conductivity of the lattice of polymorph S2

The phonons here are calculated in the learned interatomic potential that was used for the structure search.

Phonons carry heat in two ways. Each mode travels as a particle until it is scattered, which gives κ = Σ c·v·v·τ/V from its heat capacity c, group velocity v and lifetime τ. Where branches lie closer together than their widths, heat also passes between them like a wave. That second part, the coherence, comes from the terms of the Green–Kubo formula that join two different branches at one wave vector, each weighted by a Lorentzian of their difference in frequency with the sum of their widths. It is negligible in simple crystals, but its share grows with temperature, and it can dominate in large or soft cells. Both need the modes' widths, and so the cubic part of the energy.

### Polymorph S2

The structure (42 atoms in the primitive cell) is at rest in the potential, and its harmonic constants come from a supercell of 2772 atoms.

#### How anharmonic it is

Six supercells were drawn at each temperature from the harmonic phonons' own distribution of displacements, with zero-point motion and without modes under 0.3 THz. The measure is the rms of the force that the harmonic constants miss, over the rms of the whole force. The test's supercell is smaller than the phonons', and has harmonic constants of its own. Perturbation theory is taken here to be rough where that passes 0.4.

| T (K) | All atoms | Be | O | V | Cu | I |
| --- | --- | --- | --- | --- | --- | --- |
| 100 | 0.185 | 0.269 | 0.181 | 0.155 | 0.230 | 0.236 |
| 300 | 0.245 | 0.306 | 0.249 | 0.214 | 0.265 | 0.310 |
| 600 | 0.331 | 0.379 | 0.342 | 0.293 | 0.346 | 0.430 |

#### Third-order force constants

Each atom of the primitive cell was moved by ±0.03 Å along each axis, together with each atom within 5.54 Å of it, in a supercell of 168 atoms. That took 73,224 supercells. From the force F on a third atom, Φ = −[F(+,+) − F(+,−) − F(−,+) + F(−,−)]/(4h²), where h is the step. The constants were kept for the 47,976 ordered sets of three atoms, the first in the primitive cell, that all lie within that range of one another. They should not depend on the order of the three, and averaging over the orders changed them by 0.36%. They should also sum to zero over any one atom, since moving the whole crystal costs nothing. The cut-off breaks that rule slightly, and restoring it changed them by 0.71%.

#### Widths

A mode decays into two others, or merges with one, at a rate given by the golden rule, and its width is that rate over 2π. The sum runs over a mesh of 100 wave vectors, of which 51 are distinct, with tetrahedra for the conservation of energy. Natural isotopes add a width that doesn't depend on temperature. Widths here are full widths in THz, and a lifetime is τ = 1/(2π × width). These are the optical modes at Γ. The rule fails for a mode that is wider than its frequency, and overstates the isotopes' width in a flat branch. No separate long-range electric term is added to the phonons, so the splitting of longitudinal from transverse optical modes is missing at Γ and rough near it.

| Mode | THz | Width at 100 K | 300 K | 600 K | From isotopes | Lifetime at 300 K (ps) |
| --- | --- | --- | --- | --- | --- | --- |
| 4 | 1.30 | 0.0079 | 0.0285 | 0.0587 | 0.0000 | 5.57 |
| 5 | 1.40 | 0.0045 | 0.0170 | 0.0351 | 0.0000 | 9.38 |
| 6 | 1.74 | 0.0084 | 0.0303 | 0.0622 | 0.0000 | 5.25 |
| 7 | 2.02 | 0.0152 | 0.0594 | 0.1233 | 0.0000 | 2.68 |
| 8 | 2.30 | 0.0126 | 0.0483 | 0.1007 | 0.0002 | 3.28 |
| 9 | 2.35 | 0.0184 | 0.0677 | 0.1393 | 0.0000 | 2.35 |
| 10 | 2.44 | 0.0155 | 0.0611 | 0.1277 | 0.0000 | 2.60 |
| 11 | 2.63 | 0.0180 | 0.0721 | 0.1508 | 0.0000 | 2.21 |
| 12 | 2.73 | 0.0259 | 0.0959 | 0.1982 | 0.0001 | 1.66 |
| 13 | 2.77 | 0.0179 | 0.0703 | 0.1475 | 0.0001 | 2.26 |
| 14 | 3.04 | 0.0233 | 0.0911 | 0.1909 | 0.0001 | 1.75 |
| 15 | 3.16 | 0.0135 | 0.0546 | 0.1160 | 0.0006 | 2.88 |
| 16 | 3.28 | 0.0172 | 0.0705 | 0.1485 | 0.0005 | 2.24 |
| 17 | 3.35 | 0.0128 | 0.0489 | 0.1029 | 0.0022 | 3.12 |
| 18 | 3.54 | 0.0217 | 0.0871 | 0.1825 | 0.0003 | 1.82 |
| 19 | 3.59 | 0.0139 | 0.0560 | 0.1186 | 0.0001 | 2.83 |
| 20 | 3.84 | 0.0266 | 0.1046 | 0.2193 | 0.0012 | 1.51 |
| 21 | 3.88 | 0.0249 | 0.0927 | 0.1952 | 0.0005 | 1.71 |
| 22 | 4.13 | 0.0181 | 0.0729 | 0.1556 | 0.0003 | 2.17 |
| 23 | 4.35 | 0.0623 | 0.1902 | 0.3833 | 0.0026 | 0.826 |
| 24 | 4.39 | 0.0241 | 0.0881 | 0.1851 | 0.0023 | 1.76 |
| 25 | 4.55 | 0.0298 | 0.0994 | 0.2052 | 0.0011 | 1.58 |
| 26 | 4.76 | 0.0292 | 0.1115 | 0.2339 | 0.0003 | 1.42 |
| 27 | 5.07 | 0.0246 | 0.0858 | 0.1782 | 0.0004 | 1.85 |
| 28 | 5.13 | 0.0431 | 0.1357 | 0.2756 | 0.0020 | 1.16 |
| 29 | 5.18 | 0.0296 | 0.1004 | 0.2080 | 0.0003 | 1.58 |
| 30 | 5.34 | 0.0239 | 0.0894 | 0.1875 | 0.0006 | 1.77 |
| 31 | 5.49 | 0.0360 | 0.1167 | 0.2387 | 0.0011 | 1.35 |
| 32 | 5.55 | 0.0242 | 0.0860 | 0.1798 | 0.0004 | 1.84 |
| 33 | 5.71 | 0.0431 | 0.1375 | 0.2828 | 0.0001 | 1.16 |
| 34 | 5.84 | 0.0339 | 0.1181 | 0.2472 | 0.0002 | 1.35 |
| 35 | 6.00 | 0.0436 | 0.1455 | 0.3007 | 0.0002 | 1.09 |
| 36 | 6.04 | 0.0307 | 0.1117 | 0.2363 | 0.0003 | 1.42 |
| 37 | 6.20 | 0.0250 | 0.0897 | 0.1896 | 0.0011 | 1.75 |
| 38 | 6.24 | 0.0282 | 0.1022 | 0.2162 | 0.0004 | 1.55 |
| 39 | 6.34 | 0.0698 | 0.2209 | 0.4542 | 0.0004 | 0.719 |
| 40 | 6.43 | 0.0371 | 0.1317 | 0.2773 | 0.0006 | 1.20 |
| 41 | 6.67 | 0.0337 | 0.1161 | 0.2431 | 0.0003 | 1.37 |
| 42 | 6.86 | 0.0427 | 0.1431 | 0.3004 | 0.0003 | 1.11 |
| 43 | 7.21 | 0.0685 | 0.2376 | 0.4929 | 0.0014 | 0.666 |
| 44 | 7.36 | 0.0602 | 0.1950 | 0.4049 | 0.0006 | 0.813 |
| 45 | 7.46 | 0.0378 | 0.1289 | 0.2738 | 0.0007 | 1.23 |
| 46 | 7.76 | 0.0586 | 0.1868 | 0.3891 | 0.0007 | 0.849 |
| 47 | 7.98 | 0.0422 | 0.1430 | 0.3006 | 0.0005 | 1.11 |
| 48 | 8.03 | 0.0573 | 0.1913 | 0.4021 | 0.0009 | 0.828 |
| 49 | 8.07 | 0.0519 | 0.1741 | 0.3649 | 0.0007 | 0.910 |
| 50 | 8.24 | 0.0523 | 0.1766 | 0.3714 | 0.0003 | 0.899 |
| 51 | 8.57 | 0.0477 | 0.1574 | 0.3299 | 0.0016 | 1.00 |
| 52 | 8.95 | 0.0532 | 0.1795 | 0.3854 | 0.0002 | 0.886 |
| 53 | 8.98 | 0.0422 | 0.1416 | 0.3041 | 0.0005 | 1.12 |
| 54 | 9.19 | 0.0537 | 0.1745 | 0.3657 | 0.0009 | 0.907 |
| 55 | 9.39 | 0.0482 | 0.1615 | 0.3433 | 0.0004 | 0.983 |
| 56 | 9.68 | 0.0460 | 0.1471 | 0.3136 | 0.0007 | 1.08 |
| 57 | 9.91 | 0.0491 | 0.1614 | 0.3421 | 0.0006 | 0.982 |
| 58 | 10.06 | 0.0541 | 0.1691 | 0.3555 | 0.0004 | 0.939 |
| 59 | 10.15 | 0.0497 | 0.1503 | 0.3144 | 0.0009 | 1.05 |
| 60 | 10.20 | 0.0628 | 0.1892 | 0.3951 | 0.0009 | 0.837 |
| 61 | 10.41 | 0.0477 | 0.1486 | 0.3134 | 0.0005 | 1.07 |
| 62 | 10.60 | 0.0389 | 0.1213 | 0.2562 | 0.0007 | 1.30 |
| 63 | 10.67 | 0.1146 | 0.3000 | 0.6131 | 0.0004 | 0.530 |
| 64 | 10.76 | 0.0589 | 0.1684 | 0.3535 | 0.0007 | 0.941 |
| 65 | 11.08 | 0.0587 | 0.1780 | 0.3756 | 0.0005 | 0.892 |
| 66 | 11.14 | 0.0616 | 0.1801 | 0.3774 | 0.0011 | 0.878 |
| 67 | 11.27 | 0.0530 | 0.1559 | 0.3271 | 0.0004 | 1.02 |
| 68 | 11.57 | 0.0650 | 0.1813 | 0.3744 | 0.0001 | 0.877 |
| 69 | 11.62 | 0.0449 | 0.1304 | 0.2739 | 0.0002 | 1.22 |
| 70 | 11.71 | 0.0679 | 0.1920 | 0.3976 | 0.0006 | 0.826 |
| 71 | 11.79 | 0.0647 | 0.2069 | 0.4413 | 0.0014 | 0.764 |
| 72 | 11.91 | 0.0584 | 0.1715 | 0.3553 | 0.0008 | 0.924 |
| 73 | 12.41 | 0.0648 | 0.1851 | 0.3853 | 0.0012 | 0.854 |
| 74 | 12.59 | 0.0750 | 0.1960 | 0.4007 | 0.0012 | 0.807 |
| 75 | 13.07 | 0.0973 | 0.2743 | 0.5679 | 0.0005 | 0.579 |
| 76 | 13.60 | 0.0791 | 0.2293 | 0.5012 | 0.0096 | 0.666 |
| 77 | 14.13 | 0.1040 | 0.2909 | 0.6338 | 0.0147 | 0.521 |
| 78 | 14.30 | 0.1433 | 0.3476 | 0.7056 | 0.0109 | 0.444 |
| 79 | 14.60 | 0.1372 | 0.3395 | 0.6928 | 0.0000 | 0.469 |
| 80 | 15.01 | 0.1026 | 0.2618 | 0.5344 | 0.0072 | 0.591 |
| 81 | 15.43 | 0.1555 | 0.3520 | 0.6977 | 0.0121 | 0.437 |
| 82 | 15.73 | 0.1824 | 0.4073 | 0.8031 | 0.0118 | 0.380 |
| 83 | 15.94 | 0.1299 | 0.3114 | 0.6265 | 0.0144 | 0.489 |
| 84 | 16.71 | 0.1069 | 0.2549 | 0.5072 | 0.0367 | 0.546 |
| 85 | 17.95 | 0.1206 | 0.3018 | 0.6141 | 0.0000 | 0.527 |
| 86 | 18.07 | 0.1160 | 0.2999 | 0.6155 | 0.0002 | 0.530 |
| 87 | 18.29 | 0.1235 | 0.3153 | 0.6481 | 0.0004 | 0.504 |
| 88 | 18.49 | 0.1406 | 0.3670 | 0.7623 | 0.0009 | 0.433 |
| 89 | 18.68 | 0.1409 | 0.3227 | 0.6439 | 0.0015 | 0.491 |
| 90 | 18.75 | 0.0918 | 0.2316 | 0.4733 | 0.0000 | 0.687 |
| 91 | 19.31 | 0.1261 | 0.2828 | 0.5646 | 0.0004 | 0.562 |
| 92 | 19.47 | 0.1114 | 0.2688 | 0.5415 | 0.0000 | 0.592 |
| 93 | 19.72 | 0.0989 | 0.2438 | 0.4974 | 0.0009 | 0.650 |
| 94 | 19.83 | 0.1105 | 0.2627 | 0.5340 | 0.0003 | 0.605 |
| 95 | 20.38 | 0.1168 | 0.2591 | 0.5167 | 0.0046 | 0.603 |
| 96 | 20.46 | 0.1450 | 0.3348 | 0.6742 | 0.0002 | 0.475 |
| 97 | 20.66 | 0.1181 | 0.2942 | 0.5971 | 0.0000 | 0.541 |
| 98 | 20.90 | 0.1446 | 0.3140 | 0.6190 | 0.0004 | 0.506 |
| 99 | 21.22 | 0.1487 | 0.3373 | 0.6665 | 0.0000 | 0.472 |
| 100 | 21.54 | 0.1133 | 0.2572 | 0.5118 | 0.0000 | 0.619 |
| 101 | 21.95 | 0.1480 | 0.3150 | 0.6136 | 0.0011 | 0.504 |
| 102 | 22.13 | 0.1480 | 0.3150 | 0.6133 | 0.0017 | 0.503 |
| 103 | 22.29 | 0.1375 | 0.2844 | 0.5520 | 0.0000 | 0.560 |
| 104 | 22.54 | 0.1162 | 0.2444 | 0.4722 | 0.0007 | 0.649 |
| 105 | 22.98 | 0.1393 | 0.2598 | 0.4860 | 0.0014 | 0.609 |
| 106 | 23.38 | 0.1325 | 0.2726 | 0.5221 | 0.0030 | 0.578 |
| 107 | 23.86 | 0.1421 | 0.2792 | 0.5275 | 0.0026 | 0.565 |
| 108 | 24.63 | 0.1438 | 0.2745 | 0.5117 | 0.0099 | 0.560 |
| 109 | 24.93 | 0.1388 | 0.2466 | 0.4487 | 0.0041 | 0.635 |
| 110 | 25.41 | 0.1662 | 0.3134 | 0.5809 | 0.0049 | 0.500 |
| 111 | 25.61 | 0.1608 | 0.2896 | 0.5313 | 0.0019 | 0.546 |
| 112 | 25.67 | 0.1762 | 0.2914 | 0.5196 | 0.0047 | 0.538 |
| 113 | 26.40 | 0.1701 | 0.2887 | 0.5159 | 0.0000 | 0.551 |
| 114 | 27.10 | 0.1576 | 0.2759 | 0.4992 | 0.0003 | 0.576 |
| 115 | 27.40 | 0.1019 | 0.2287 | 0.4433 | 0.0000 | 0.696 |
| 116 | 28.06 | 0.1301 | 0.2167 | 0.3829 | 0.0128 | 0.693 |
| 117 | 28.19 | 0.3240 | 0.5126 | 0.8898 | 0.0007 | 0.310 |
| 118 | 28.67 | 0.2226 | 0.3270 | 0.5528 | 0.0018 | 0.484 |
| 119 | 29.13 | 0.2464 | 0.3869 | 0.6687 | 0.0028 | 0.408 |
| 120 | 29.22 | 0.2651 | 0.3877 | 0.6522 | 0.0051 | 0.405 |
| 121 | 29.52 | 0.3296 | 0.4936 | 0.8361 | 0.0166 | 0.312 |
| 122 | 30.01 | 0.2026 | 0.3002 | 0.5055 | 0.0185 | 0.499 |
| 123 | 30.29 | 0.2508 | 0.3694 | 0.6198 | 0.0061 | 0.424 |
| 124 | 30.41 | 0.2799 | 0.4045 | 0.6742 | 0.0060 | 0.388 |
| 125 | 30.75 | 0.2572 | 0.3600 | 0.5924 | 0.0000 | 0.442 |
| 126 | 31.24 | 0.2191 | 0.3203 | 0.5343 | 0.0292 | 0.455 |

Over the whole mesh at 300 K, with the branches numbered by frequency and the means weighted by heat capacity:

| Branch | Mean THz | Heat capacity (kJ/(m³ K)) | Mean speed (km/s) | Mean width (THz) | Particle conductivity (mW/(m K)) |
| --- | --- | --- | --- | --- | --- |
| 1 | 1.02 | 22.2 | 0.965 | 0.0149 | 182.6 |
| 2 | 1.18 | 22.2 | 0.959 | 0.0133 | 289.9 |
| 3 | 1.35 | 22.2 | 0.747 | 0.0170 | 109.6 |
| 4 | 1.51 | 22.4 | 0.545 | 0.0195 | 21.6 |
| 5 | 1.68 | 22.3 | 0.598 | 0.0287 | 23.7 |
| 6 | 1.91 | 22.3 | 0.543 | 0.0404 | 12.7 |
| 7 | 2.08 | 22.3 | 0.516 | 0.0492 | 8.6 |
| 8 | 2.22 | 22.2 | 0.466 | 0.0569 | 5.7 |
| 9 | 2.32 | 22.2 | 0.504 | 0.0588 | 6.8 |
| 10 | 2.44 | 22.2 | 0.480 | 0.0520 | 7.3 |
| 11 | 2.59 | 22.2 | 0.577 | 0.0611 | 8.9 |
| 12 | 2.73 | 22.1 | 0.589 | 0.0590 | 8.7 |
| 13 | 2.88 | 22.1 | 0.577 | 0.0611 | 8.1 |
| 14 | 3.01 | 22.0 | 0.550 | 0.0678 | 6.8 |
| 15 | 3.12 | 22.0 | 0.471 | 0.0638 | 4.9 |
| 16 | 3.23 | 22.0 | 0.557 | 0.0669 | 6.9 |
| 17 | 3.37 | 21.9 | 0.618 | 0.0648 | 8.1 |
| 18 | 3.55 | 21.9 | 0.541 | 0.0695 | 6.0 |
| 19 | 3.69 | 21.8 | 0.517 | 0.0747 | 5.2 |
| 20 | 3.82 | 21.8 | 0.482 | 0.0856 | 3.9 |
| 21 | 3.95 | 21.7 | 0.456 | 0.0842 | 3.9 |
| 22 | 4.09 | 21.7 | 0.556 | 0.0870 | 4.6 |
| 23 | 4.25 | 21.6 | 0.469 | 0.1003 | 3.2 |
| 24 | 4.38 | 21.6 | 0.445 | 0.1388 | 2.7 |
| 25 | 4.50 | 21.5 | 0.471 | 0.1457 | 2.4 |
| 26 | 4.64 | 21.5 | 0.658 | 0.1093 | 6.2 |
| 27 | 4.78 | 21.4 | 0.706 | 0.1077 | 6.8 |
| 28 | 4.92 | 21.3 | 0.686 | 0.1017 | 7.0 |
| 29 | 5.06 | 21.3 | 0.676 | 0.1016 | 6.0 |
| 30 | 5.21 | 21.2 | 0.593 | 0.1083 | 4.4 |
| 31 | 5.33 | 21.2 | 0.566 | 0.1134 | 4.3 |
| 32 | 5.45 | 21.1 | 0.533 | 0.1123 | 3.7 |
| 33 | 5.60 | 21.0 | 0.615 | 0.1242 | 4.0 |
| 34 | 5.77 | 20.9 | 0.610 | 0.1247 | 4.1 |
| 35 | 5.91 | 20.9 | 0.562 | 0.1238 | 3.7 |
| 36 | 6.05 | 20.8 | 0.505 | 0.1305 | 2.7 |
| 37 | 6.18 | 20.7 | 0.563 | 0.1512 | 3.0 |
| 38 | 6.31 | 20.7 | 0.640 | 0.1480 | 3.7 |
| 39 | 6.45 | 20.6 | 0.613 | 0.1498 | 3.4 |
| 40 | 6.65 | 20.5 | 0.623 | 0.1448 | 3.8 |
| 41 | 6.81 | 20.4 | 0.655 | 0.1525 | 3.8 |
| 42 | 7.01 | 20.3 | 0.616 | 0.1625 | 3.2 |
| 43 | 7.20 | 20.2 | 0.663 | 0.1700 | 3.5 |
| 44 | 7.40 | 20.0 | 0.650 | 0.1802 | 3.0 |
| 45 | 7.58 | 19.9 | 0.739 | 0.1607 | 4.5 |
| 46 | 7.78 | 19.8 | 0.625 | 0.1570 | 3.1 |
| 47 | 7.94 | 19.7 | 0.549 | 0.1667 | 2.3 |
| 48 | 8.09 | 19.6 | 0.521 | 0.1669 | 2.0 |
| 49 | 8.23 | 19.5 | 0.601 | 0.1637 | 2.9 |
| 50 | 8.44 | 19.3 | 0.555 | 0.1809 | 2.2 |
| 51 | 8.60 | 19.2 | 0.512 | 0.1822 | 1.8 |
| 52 | 8.84 | 19.1 | 0.582 | 0.1597 | 2.6 |
| 53 | 9.03 | 18.9 | 0.488 | 0.1614 | 1.8 |
| 54 | 9.23 | 18.8 | 0.582 | 0.1563 | 2.7 |
| 55 | 9.45 | 18.6 | 0.600 | 0.1516 | 2.7 |
| 56 | 9.60 | 18.5 | 0.554 | 0.1577 | 2.5 |
| 57 | 9.76 | 18.4 | 0.591 | 0.1572 | 2.6 |
| 58 | 9.94 | 18.3 | 0.527 | 0.1636 | 2.0 |
| 59 | 10.09 | 18.2 | 0.434 | 0.1765 | 1.3 |
| 60 | 10.22 | 18.1 | 0.386 | 0.1817 | 1.0 |
| 61 | 10.35 | 18.0 | 0.446 | 0.1756 | 1.4 |
| 62 | 10.48 | 17.9 | 0.447 | 0.1898 | 1.3 |
| 63 | 10.61 | 17.8 | 0.430 | 0.1864 | 1.1 |
| 64 | 10.80 | 17.6 | 0.602 | 0.1645 | 2.5 |
| 65 | 11.01 | 17.5 | 0.561 | 0.1689 | 2.1 |
| 66 | 11.15 | 17.4 | 0.476 | 0.1696 | 1.6 |
| 67 | 11.33 | 17.2 | 0.463 | 0.1742 | 1.5 |
| 68 | 11.50 | 17.1 | 0.387 | 0.1729 | 0.9 |
| 69 | 11.67 | 16.9 | 0.347 | 0.1870 | 0.7 |
| 70 | 11.79 | 16.8 | 0.425 | 0.2026 | 1.0 |
| 71 | 11.96 | 16.7 | 0.436 | 0.1819 | 1.2 |
| 72 | 12.15 | 16.6 | 0.423 | 0.1749 | 1.1 |
| 73 | 12.38 | 16.4 | 0.413 | 0.2068 | 0.8 |
| 74 | 12.52 | 16.3 | 0.392 | 0.2103 | 0.7 |
| 75 | 12.95 | 15.9 | 0.523 | 0.2706 | 1.1 |
| 76 | 13.61 | 15.4 | 0.376 | 0.2492 | 0.5 |
| 77 | 14.14 | 14.9 | 0.305 | 0.3102 | 0.3 |
| 78 | 14.29 | 14.8 | 0.226 | 0.3258 | 0.1 |
| 79 | 14.69 | 14.5 | 0.196 | 0.3574 | 0.1 |
| 80 | 15.05 | 14.2 | 0.216 | 0.2824 | 0.2 |
| 81 | 15.44 | 13.8 | 0.288 | 0.3334 | 0.2 |
| 82 | 15.71 | 13.6 | 0.288 | 0.3475 | 0.2 |
| 83 | 15.91 | 13.4 | 0.260 | 0.3940 | 0.2 |
| 84 | 16.67 | 12.8 | 0.158 | 0.3115 | 0.1 |
| 85 | 18.08 | 11.7 | 0.301 | 0.3101 | 0.2 |
| 86 | 18.19 | 11.6 | 0.271 | 0.3180 | 0.2 |
| 87 | 18.33 | 11.5 | 0.268 | 0.3091 | 0.2 |
| 88 | 18.53 | 11.3 | 0.238 | 0.3422 | 0.1 |
| 89 | 18.66 | 11.2 | 0.214 | 0.3296 | 0.1 |
| 90 | 18.84 | 11.1 | 0.245 | 0.2499 | 0.2 |
| 91 | 19.37 | 10.7 | 0.298 | 0.2710 | 0.2 |
| 92 | 19.57 | 10.5 | 0.292 | 0.2849 | 0.2 |
| 93 | 19.77 | 10.4 | 0.240 | 0.2619 | 0.2 |
| 94 | 19.98 | 10.2 | 0.358 | 0.2717 | 0.3 |
| 95 | 20.40 | 9.9 | 0.189 | 0.2865 | 0.1 |
| 96 | 20.55 | 9.8 | 0.278 | 0.3049 | 0.2 |
| 97 | 20.80 | 9.6 | 0.461 | 0.2889 | 0.5 |
| 98 | 21.09 | 9.4 | 0.365 | 0.2993 | 0.3 |
| 99 | 21.35 | 9.2 | 0.466 | 0.3015 | 0.5 |
| 100 | 21.68 | 9.0 | 0.359 | 0.2714 | 0.3 |
| 101 | 21.97 | 8.8 | 0.316 | 0.3137 | 0.2 |
| 102 | 22.17 | 8.6 | 0.355 | 0.3157 | 0.3 |
| 103 | 22.45 | 8.4 | 0.486 | 0.2766 | 0.5 |
| 104 | 22.69 | 8.3 | 0.483 | 0.2878 | 0.5 |
| 105 | 23.13 | 8.0 | 0.986 | 0.2791 | 1.9 |
| 106 | 23.52 | 7.7 | 0.823 | 0.2712 | 1.3 |
| 107 | 24.10 | 7.4 | 1.213 | 0.2654 | 2.9 |
| 108 | 24.66 | 7.0 | 0.530 | 0.2704 | 0.5 |
| 109 | 25.01 | 6.8 | 0.704 | 0.2825 | 0.7 |
| 110 | 25.38 | 6.6 | 0.812 | 0.3011 | 0.9 |
| 111 | 25.75 | 6.4 | 0.634 | 0.3131 | 0.6 |
| 112 | 26.13 | 6.2 | 0.967 | 0.3429 | 1.0 |
| 113 | 26.53 | 6.0 | 0.630 | 0.4098 | 0.4 |
| 114 | 27.19 | 5.6 | 0.373 | 0.3449 | 0.2 |
| 115 | 27.64 | 5.4 | 0.698 | 0.2999 | 0.6 |
| 116 | 28.11 | 5.2 | 0.367 | 0.2901 | 0.2 |
| 117 | 28.46 | 5.0 | 0.775 | 0.4544 | 0.5 |
| 118 | 28.77 | 4.9 | 0.600 | 0.3434 | 0.4 |
| 119 | 29.05 | 4.7 | 0.441 | 0.3940 | 0.2 |
| 120 | 29.31 | 4.6 | 0.512 | 0.4282 | 0.2 |
| 121 | 29.54 | 4.5 | 0.520 | 0.4263 | 0.2 |
| 122 | 30.02 | 4.3 | 0.543 | 0.3920 | 0.2 |
| 123 | 30.22 | 4.2 | 0.428 | 0.3455 | 0.1 |
| 124 | 30.54 | 4.1 | 0.587 | 0.3655 | 0.2 |
| 125 | 30.97 | 3.9 | 0.586 | 0.3411 | 0.3 |
| 126 | 31.32 | 3.8 | 0.507 | 0.3750 | 0.2 |

The heat capacity comes to 1.96 MJ/(m³ K), and the last column to 0.911 W/(m K). The mean mode moves at 0.52 km/s and has a width of 0.17 THz, against a mean spacing between branches of 31.53/126 = 0.25 THz. Weighted by the particle conductivity, the median speed is 1.77 km/s, the median lifetime 15 ps and the median mean free path 28 nm.

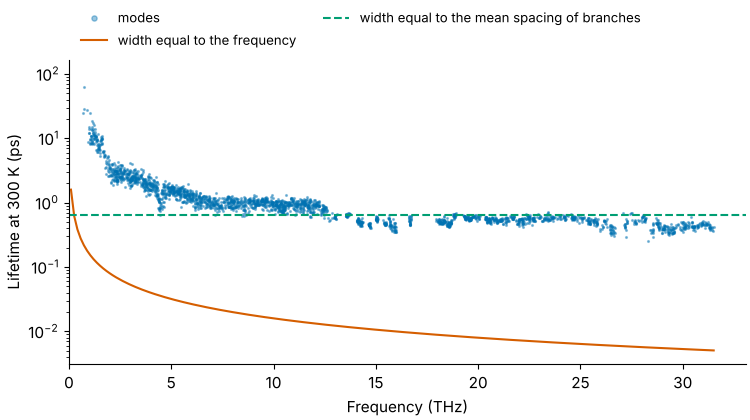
The lifetimes at 300 K of 2,500 modes of S2, picked at random from the mesh's distinct wave vectors. Modes below the dashed line overlap their neighbours, as do some above it where branches crowd. Below the solid line a mode would hardly oscillate, and none of those drawn lies there.

#### The conductivity

Conductivities are in W/(m K). x, y and z are the Cartesian axes in which the conventional cell's unit vectors are a = (1.000, 0.000, 0.000), b = (0.027, 1.000, 0.000), c = (0.010, 0.029, 1.000).

| T (K) | xx | yy | zz | yz | xz | xy | Mean as particles | Mean between branches | Mean in total | Width ÷ frequency, capped at 100%, mean by heat capacity |
| --- | --- | --- | --- | --- | --- | --- | --- | --- | --- | --- |
| 50 | 8.091 | 6.923 | 8.217 | 0.240 | 0.046 | −0.424 | 7.727 | 0.017 | 7.744 | 0.2% |
| 100 | 3.165 | 2.760 | 3.379 | 0.117 | 0.023 | −0.127 | 2.998 | 0.103 | 3.101 | 0.6% |
| 150 | 2.102 | 1.848 | 2.317 | 0.097 | 0.019 | −0.065 | 1.883 | 0.206 | 2.089 | 0.9% |
| 200 | 1.674 | 1.481 | 1.883 | 0.090 | 0.016 | −0.042 | 1.382 | 0.297 | 1.679 | 1.3% |
| 300 | 1.334 | 1.190 | 1.530 | 0.087 | 0.013 | −0.027 | 0.911 | 0.440 | 1.351 | 1.9% |
| 400 | 1.205 | 1.079 | 1.389 | 0.087 | 0.014 | −0.021 | 0.684 | 0.540 | 1.225 | 2.5% |
| 500 | 1.142 | 1.024 | 1.316 | 0.088 | 0.015 | −0.017 | 0.550 | 0.611 | 1.161 | 3.1% |
| 600 | 1.106 | 0.992 | 1.271 | 0.088 | 0.016 | −0.014 | 0.459 | 0.664 | 1.123 | 3.7% |
| 750 | 1.074 | 0.964 | 1.228 | 0.087 | 0.016 | −0.011 | 0.369 | 0.720 | 1.089 | 4.6% |
| 900 | 1.055 | 0.948 | 1.200 | 0.087 | 0.016 | −0.009 | 0.308 | 0.760 | 1.068 | 5.5% |

At 300 K the principal values are 1.16, 1.34 and 1.55, and the terms between branches give 33% of the mean. From 300 to 600 K the mean goes as T to the power −0.27, where particles with a classical heat capacity would give −1. The value at 50 K hangs on few modes, and is the least sure.

With the heat capacity C, the mean conductivity gives the diffusivity κ/C, which sets how fast a change of temperature spreads, and the effusivity √(κC), which sets how much heat a surface takes up.

| T (K) | κ (W/(m K)) | C (MJ/(m³ K)) | Diffusivity (mm²/s) | Effusivity (W √s/(m² K)) |
| --- | --- | --- | --- | --- |
| 100 | 3.10 | 0.852 | 3.64 | 1630 |
| 300 | 1.35 | 1.96 | 0.690 | 1630 |
| 600 | 1.12 | 2.51 | 0.447 | 1680 |

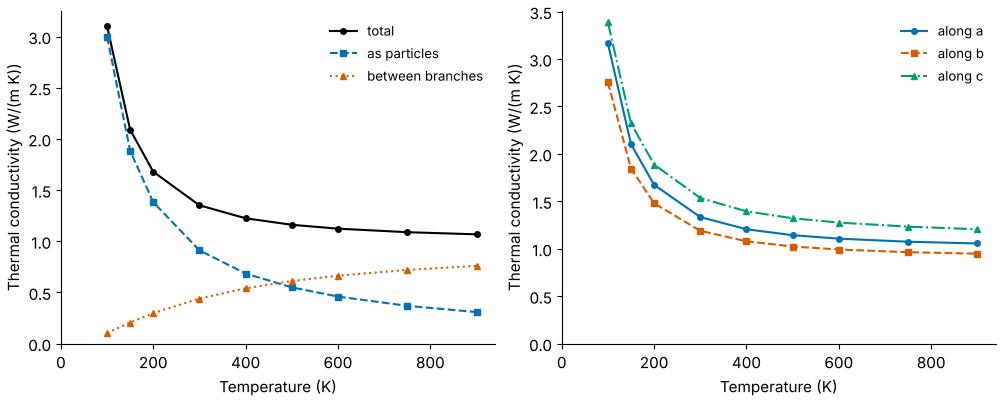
The lattice's thermal conductivity of S2, from the first run (on a mesh, with Lorentzian lines), as the mean over directions with its two parts (left), and in total along the conventional cell's axes (right).

#### Which phonons carry it

| Frequency (THz) | Particle conductivity at 300 K (mW/(m K)) |
| --- | --- |
| 0.00 to 1.58 | 608.8 |
| 1.58 to 3.15 | 96.4 |
| 3.15 to 4.73 | 54.7 |
| 4.73 to 6.30 | 50.5 |
| 6.30 to 7.88 | 30.3 |
| 7.88 to 9.45 | 20.0 |
| 9.45 to 11.03 | 18.5 |
| 11.03 to 12.61 | 10.3 |
| 12.61 to 14.18 | 1.8 |
| 14.18 to 15.76 | 0.9 |
| 15.76 to 17.33 | 0.2 |
| 17.33 to 18.91 | 1.0 |
| 18.91 to 20.48 | 1.0 |
| 20.48 to 22.06 | 1.9 |
| 22.06 to 23.64 | 4.3 |
| 23.64 to 25.21 | 4.3 |
| 25.21 to 26.79 | 2.9 |
| 26.79 to 28.36 | 1.1 |
| 28.36 to 29.94 | 1.2 |
| 29.94 to 31.51 | 1.0 |

| Mean free path up to (nm) | Share of the particle conductivity |
| --- | --- |
| 0.24 | 0.6% |
| 0.48 | 3.1% |
| 0.96 | 11.5% |
| 1.9 | 23.5% |
| 3.9 | 30.6% |
| 7.7 | 37.3% |
| 15 | 44.1% |
| 31 | 51.3% |
| 62 | 73.4% |
| 124 | 92.2% |

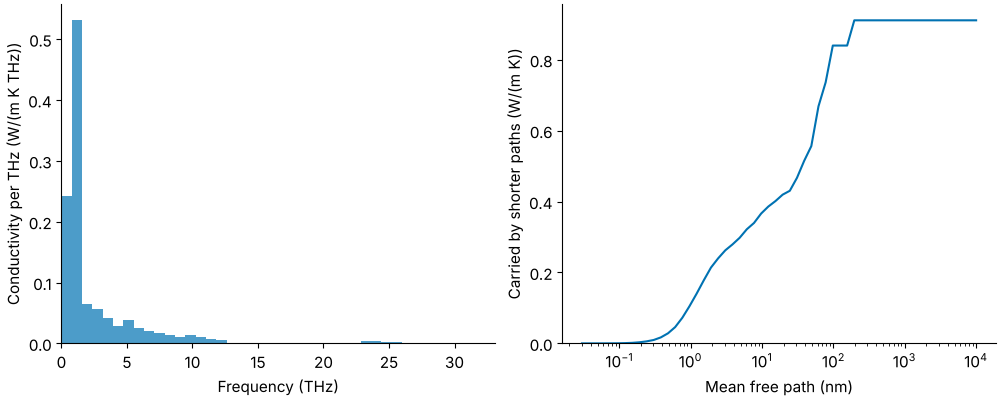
Which phonons of S2 carry the particle part of the conductivity at 300 K, by frequency (left) and accumulated over mean free path (right). Half of it comes from under 1.0 THz, and half from paths shorter than 28 nm.

Walls a distance L apart add a rate of about v/L to each mode. This is the mean conductivity with them, taking the terms between branches as unchanged, beside that of an isotopically pure crystal.

| T (K) | Large crystal | L = 10 nm | L = 30 nm | L = 100 nm | L = 1,000 nm | No isotopes |
| --- | --- | --- | --- | --- | --- | --- |
| 100 | 3.10 | 0.700 | 1.08 | 1.62 | 2.67 | 3.12 |
| 300 | 1.35 | 0.834 | 0.976 | 1.14 | 1.32 | 1.35 |
| 600 | 1.12 | 0.919 | 0.992 | 1.06 | 1.11 | 1.12 |

#### Convergence

At 300 K, as means over directions in W/(m K):

| Run | Wave vectors | Range of the constants (Å) | As particles | Between branches | Total |
| --- | --- | --- | --- | --- | --- |
| Main | 100 | 5.54 | 0.911 | 0.440 | 1.351 |
| Coarser mesh | 48 | 5.54 | 0.755 | 0.445 | 1.200 |
| Coarser mesh and shorter range | 48 | 4.54 | 0.758 | 0.441 | 1.199 |

The runs' differences give an error bar on the mean at 300 K. Where the finer mesh gives more, what a mesh misses is taken to go as its spacing.

| Source | Arithmetic | Change (W/(m K)) |
| --- | --- | --- |
| Mesh, carried on to an endless one | (1.351 − 1.200)/(∛(100/48) − 1) | 0.545 |
| Range of the constants | 1.199 − 1.200 | −0.001 |

The root of the sum of their squares is 0.545 W/(m K).

A finite mesh misses the longest sound waves, and relaxation times treat collisions that keep the crystal momentum as if they resisted the flow. Both tend to make the value too low, and leaving out four-phonon scattering and defects makes it too high.

### The polymorph's values

At 300 K the mean is 1.4 ± 0.5 W/(m K). That bar is the mean's alone, and covers the mesh and the range of the third-order constants, but those constants weren't tested against DFT for S2. It doesn't cover the harmonic supercell's size, four-phonon scattering, the shift of frequencies with temperature or defects, which may matter more.

At 300 K S2 conducts 1.33, 1.19 and 1.53 W/(m K) along its conventional axes a, b and c. Half of its particle part comes from mean free paths under 28 nm, and grains of 30 nm would bring the mean down to 0.976 W/(m K).

In S2 a coarser mesh changes the value at 300 K by −11%, so it isn't converged to better than that. The potential has no spins, so magnetic order, its heat capacity and its coupling to the lattice are left out. For I in S2 43% of the rms force isn't harmonic at 600 K, so that element's motion is rough from there. No separate long-range electric term is added to the phonons, so the splitting of longitudinal from transverse optical modes is missing at Γ and rough near it. The values are for a perfect crystal, and assume that the phase survives at each temperature.



## Powder patterns and thermal motion of polymorph S2

DFT here is VASP in r²SCAN+rVV10.

The phonons here are calculated in the learned interatomic potential that was used for the structure search.

A powder pattern is how a laboratory would recognise the phase. The lines' places follow from the cell by Bragg's law, λ = 2d sin θ, and their strengths from the structure factor F = Σ f·exp(−2π² g·U·g)·exp(2πi g·r), summed over the atoms. Here g is the reciprocal vector of length 1/d, r an atom's place, U its tensor of mean square displacements, and f its scattering strength. For X-rays f starts at the atomic number and falls with sin θ/λ, and for neutrons it's a fixed length, which doesn't grow with the atomic number. Both come from standard tables for neutral, natural atoms. The wavelength is set to λ = 1.5406 Å (copper Kα₁) throughout.

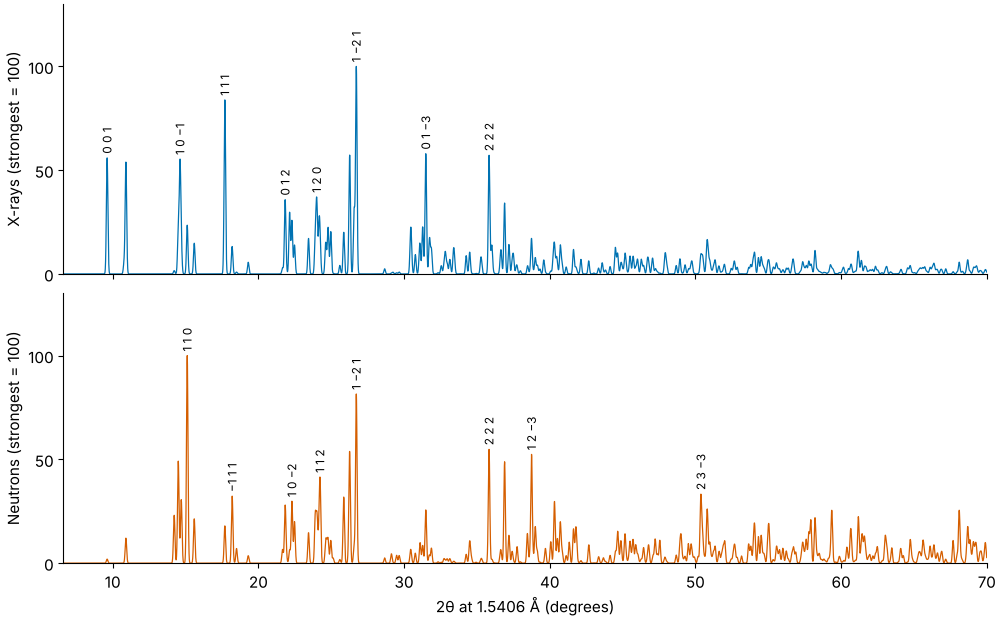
The calculated powder pattern of S2, for X-rays (top) and neutrons (bottom). Lines are given a full width of 0.12°, and some strong peaks are labelled, in the conventional cell of S2, by the reflection that adds the most at their top.

### Polymorph S2

DFT's static cell, in P1, has a = 8.084, b = 8.185 and c = 9.164 Å, with α = 88.1°, β = 89.5° and γ = 88.3°. The thermal strain comes from the learned potential's phonons in twelve strained cells. To first order it is the elastic compliance times Σ E·γ/V, where E is a mode's energy with its zero-point part, γ its Grüneisen tensor and V the volume. At 300 K that gives 0.33%, 0.29% and 0.33% along a, b and c. The cell then has a = 8.111, b = 8.209 and c = 9.195 Å, with α = 88.1°, β = 89.5° and γ = 88.2°, which is 0.9% larger in volume. The fractional coordinates are left as DFT's.

#### Thermal motion

An atom of mass m has U = Σ E·e·e*/(m·ω²), averaged over the mesh's wave vectors and summed over the branches, where E is a mode's energy with its zero-point part and e the atom's part of its eigenvector. These come from the learned potential's harmonic phonons, on a mesh of 8×8×6. A finite mesh misses a little of the longest waves' motion. At 300 K the distinct sites have the following, in Å², with B = 8π²U for the mean.

| Element and Wyckoff letter | x | y | z | Least U | Middle | Greatest | Mean U | B |
| --- | --- | --- | --- | --- | --- | --- | --- | --- |
| Be a | 0.9019 | 0.7366 | 0.5105 | 0.0071 | 0.0092 | 0.0100 | 0.0087 | 0.69 |
| Be a | 0.0502 | 0.2667 | 0.5009 | 0.0077 | 0.0084 | 0.0096 | 0.0086 | 0.68 |
| Be a | 0.5187 | 0.9918 | 0.2479 | 0.0072 | 0.0093 | 0.0109 | 0.0092 | 0.72 |
| Be a | 0.7557 | 0.4316 | 0.9740 | 0.0079 | 0.0087 | 0.0098 | 0.0088 | 0.70 |
| Be a | 0.2161 | 0.5923 | 0.9969 | 0.0073 | 0.0095 | 0.0116 | 0.0095 | 0.75 |
| Be a | 0.4559 | 0.0170 | 0.7443 | 0.0077 | 0.0079 | 0.0116 | 0.0091 | 0.71 |
| O a | 0.5483 | 0.1461 | 0.6284 | 0.0057 | 0.0093 | 0.0199 | 0.0116 | 0.92 |
| O a | 0.3642 | 0.8848 | 0.6516 | 0.0080 | 0.0125 | 0.0229 | 0.0145 | 1.14 |
| O a | 0.9118 | 0.3803 | 0.8733 | 0.0069 | 0.0110 | 0.0242 | 0.0140 | 1.11 |
| O a | 0.1368 | 0.6183 | 0.8406 | 0.0074 | 0.0165 | 0.0232 | 0.0157 | 1.24 |
| O a | 0.1334 | 0.3749 | 0.6300 | 0.0055 | 0.0081 | 0.0136 | 0.0091 | 0.72 |
| O a | 0.0901 | 0.7914 | 0.4984 | 0.0069 | 0.0178 | 0.0232 | 0.0160 | 1.26 |
| O a | 0.7751 | 0.8835 | 0.5716 | 0.0066 | 0.0088 | 0.0240 | 0.0131 | 1.04 |
| O a | 0.8684 | 0.2140 | 0.5343 | 0.0065 | 0.0156 | 0.0217 | 0.0146 | 1.15 |
| O a | 0.8058 | 0.4400 | 0.1423 | 0.0064 | 0.0141 | 0.0216 | 0.0140 | 1.11 |
| O a | 0.0910 | 0.6282 | 0.1380 | 0.0070 | 0.0087 | 0.0153 | 0.0104 | 0.82 |
| O a | 0.6468 | 0.0793 | 0.3475 | 0.0070 | 0.0159 | 0.0161 | 0.0130 | 1.03 |
| O a | 0.3707 | 0.8919 | 0.3365 | 0.0067 | 0.0097 | 0.0138 | 0.0101 | 0.79 |
| O a | 0.6213 | 0.8603 | 0.1488 | 0.0067 | 0.0105 | 0.0181 | 0.0118 | 0.93 |
| O a | 0.4139 | 0.1281 | 0.1452 | 0.0074 | 0.0101 | 0.0152 | 0.0109 | 0.86 |
| O a | 0.0604 | 0.3622 | 0.3406 | 0.0077 | 0.0092 | 0.0156 | 0.0108 | 0.85 |
| O a | 0.8557 | 0.6456 | 0.3652 | 0.0064 | 0.0132 | 0.0181 | 0.0126 | 0.99 |
| O a | 0.6922 | 0.6242 | 0.9276 | 0.0063 | 0.0087 | 0.0249 | 0.0133 | 1.05 |
| O a | 0.2870 | 0.4079 | 0.0153 | 0.0068 | 0.0176 | 0.0297 | 0.0180 | 1.42 |
| O a | 0.6051 | 0.3123 | 0.9490 | 0.0074 | 0.0162 | 0.0283 | 0.0173 | 1.37 |
| O a | 0.3634 | 0.7219 | 0.0243 | 0.0072 | 0.0129 | 0.0256 | 0.0153 | 1.21 |
| O a | 0.8689 | 0.6109 | 0.6522 | 0.0068 | 0.0075 | 0.0171 | 0.0105 | 0.83 |
| O a | 0.1871 | 0.1162 | 0.4931 | 0.0066 | 0.0142 | 0.0193 | 0.0134 | 1.05 |
| O a | 0.3437 | 0.1551 | 0.8256 | 0.0063 | 0.0086 | 0.0123 | 0.0091 | 0.72 |
| O a | 0.5850 | 0.9191 | 0.8493 | 0.0066 | 0.0086 | 0.0157 | 0.0103 | 0.81 |
| V a | 0.4155 | 0.2489 | 0.9814 | 0.0056 | 0.0070 | 0.0084 | 0.0070 | 0.55 |
| V a | 0.5613 | 0.7776 | 0.9967 | 0.0048 | 0.0072 | 0.0078 | 0.0066 | 0.52 |
| V a | 0.0160 | 0.4931 | 0.7517 | 0.0047 | 0.0063 | 0.0099 | 0.0070 | 0.55 |
| V a | 0.2509 | 0.9168 | 0.5004 | 0.0055 | 0.0065 | 0.0086 | 0.0069 | 0.54 |
| V a | 0.7138 | 0.0845 | 0.5181 | 0.0048 | 0.0069 | 0.0072 | 0.0063 | 0.50 |
| V a | 0.9468 | 0.5199 | 0.2476 | 0.0051 | 0.0068 | 0.0082 | 0.0067 | 0.53 |
| Cu a | 0.2357 | 0.2443 | 0.2453 | 0.0076 | 0.0125 | 0.0156 | 0.0119 | 0.94 |
| Cu a | 0.2173 | 0.7907 | 0.2195 | 0.0073 | 0.0115 | 0.0260 | 0.0149 | 1.18 |
| Cu a | 0.7269 | 0.7603 | 0.7492 | 0.0055 | 0.0078 | 0.0169 | 0.0101 | 0.79 |
| Cu a | 0.3543 | 0.2869 | 0.6279 | 0.0056 | 0.0095 | 0.0111 | 0.0087 | 0.69 |
| I a | 0.0244 | 0.0351 | 0.1363 | 0.0131 | 0.0179 | 0.0318 | 0.0209 | 1.65 |
| I a | 0.4399 | 0.4533 | 0.3904 | 0.0107 | 0.0171 | 0.0189 | 0.0156 | 1.23 |

| T (K) | Mean U of Be | Mean U of O | Mean U of V | Mean U of Cu | Mean U of I |
| --- | --- | --- | --- | --- | --- |
| 0 | 0.0038 | 0.0039 | 0.0015 | 0.0022 | 0.0022 |
| 100 | 0.0050 | 0.0058 | 0.0027 | 0.0043 | 0.0064 |
| 200 | 0.0068 | 0.0091 | 0.0047 | 0.0078 | 0.0123 |
| 300 | 0.0090 | 0.0129 | 0.0067 | 0.0114 | 0.0182 |
| 400 | 0.0113 | 0.0168 | 0.0088 | 0.0151 | 0.0243 |
| 600 | 0.0161 | 0.0246 | 0.0131 | 0.0225 | 0.0363 |
| 900 | 0.0235 | 0.0366 | 0.0195 | 0.0337 | 0.0545 |

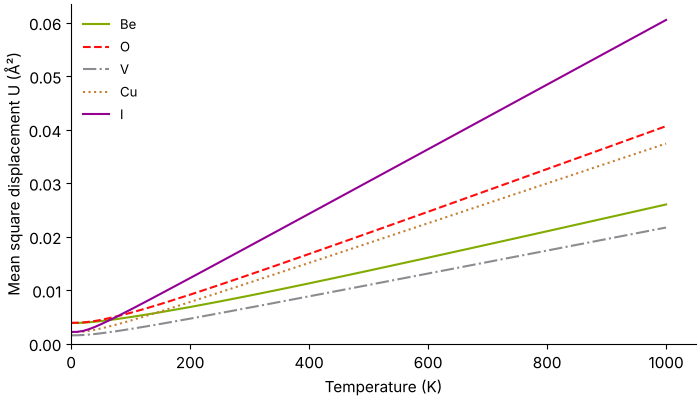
The harmonic mean square displacement along one direction in S2, averaged over directions and over each element's atoms. What remains at 0 K is zero-point motion.

#### The strongest X-ray line, worked through

For 1 −2 1, d = 3.3335 Å, so 2θ = 26.72° and sin θ/λ = 0.1500 per Å. Each element's sum is over its atoms in the calculated cell of 42, and holds their phases and thermal factors.

| Element | f (electrons) | Sum, real part | Imaginary part |
| --- | --- | --- | --- |
| Be | 2.46 | 4.210 | −0.922 |
| O | 6.47 | 6.621 | −2.131 |
| V | 18.66 | 4.303 | −0.831 |
| Cu | 25.36 | 1.688 | −0.537 |
| I | 45.70 | 1.675 | 0.072 |

Adding f times each sum gives |F| = 256.3 electrons. The line's strength is |F|² times the number of equivalent reflections, 2, times the Lorentz and polarisation factor (1 + cos²2θ)/(sin²θ·cos θ) = 34.6. Neutrons have the same form without the factor 1 + cos²2θ.

#### Lines

From 2θ = 3.1° to 70°, 401 distinct reflections reach 1% of the strongest for X-rays or for neutrons. These are the 150 strongest. Reflections that overlap are listed apart.

| h k l | d (Å) | 2θ (°) | Equivalents | X-ray F (electrons) | X-ray strength (strongest = 100) | Neutron F (fm) | Neutron strength (strongest = 100) |
| --- | --- | --- | --- | --- | --- | --- | --- |
| 0 0 1 | 9.1891 | 9.62 | 2 | 67.4 | 56.3 | 5.4 | 1.9 |
| 0 1 0 | 8.2001 | 10.78 | 2 | 22.8 | 5.1 | 0.9 | 0.0 |
| 1 0 0 | 8.1065 | 10.91 | 2 | 74.9 | 53.9 | 15.3 | 12.0 |
| 0 1 1 | 6.2232 | 14.22 | 2 | 16.9 | 1.6 | 27.6 | 23.1 |
| 1 0 1 | 6.1041 | 14.50 | 2 | 61.7 | 20.5 | 41.0 | 49.0 |
| 1 0 −1 | 6.0543 | 14.62 | 2 | 98.4 | 51.3 | 9.5 | 2.6 |
| 0 1 −1 | 6.0184 | 14.71 | 2 | 50.4 | 13.3 | 32.5 | 30.0 |
| 1 1 0 | 5.8571 | 15.11 | 2 | 69.0 | 23.6 | 61.0 | 100.0 |
| 1 −1 0 | 5.6770 | 15.60 | 2 | 56.6 | 14.9 | 29.1 | 21.4 |
| 1 1 1 | 5.0077 | 17.70 | 2 | 153.4 | 84.4 | 30.2 | 18.0 |
| 1 1 −1 | 4.8733 | 18.19 | 2 | 51.3 | 8.9 | 28.9 | 15.6 |
| −1 1 1 | 4.8679 | 18.21 | 2 | 36.9 | 4.6 | 30.4 | 17.3 |
| 1 −1 1 | 4.7923 | 18.50 | 2 | 16.6 | 0.9 | 19.8 | 7.1 |
| 0 0 2 | 4.5946 | 19.30 | 2 | 43.4 | 5.7 | 14.7 | 3.6 |
| 0 2 0 | 4.1000 | 21.66 | 2 | 35.5 | 3.0 | 22.2 | 6.6 |
| 0 1 2 | 4.0671 | 21.84 | 2 | 123.5 | 35.5 | 45.1 | 26.7 |
| 1 0 2 | 4.0114 | 22.14 | 2 | 114.7 | 29.7 | 22.1 | 6.2 |
| 1 0 −2 | 3.9831 | 22.30 | 2 | 107.6 | 25.7 | 48.7 | 29.8 |
| 0 1 −2 | 3.9520 | 22.48 | 2 | 79.9 | 14.0 | 40.2 | 20.0 |
| 0 2 1 | 3.7920 | 23.44 | 2 | 92.6 | 17.2 | 35.9 | 14.7 |
| 2 0 1 | 3.7199 | 23.90 | 2 | 93.2 | 16.7 | 44.5 | 21.7 |
| 1 2 0 | 3.7056 | 24.00 | 2 | 122.9 | 28.8 | 35.2 | 13.5 |
| 0 2 −1 | 3.6982 | 24.04 | 2 | 40.3 | 3.1 | 29.0 | 9.2 |
| 2 0 −1 | 3.6972 | 24.05 | 2 | 56.1 | 6.0 | 17.6 | 3.4 |
| 2 1 0 | 3.6795 | 24.17 | 2 | 108.3 | 22.1 | 38.1 | 15.6 |
| 1 1 2 | 3.6689 | 24.24 | 2 | 81.3 | 12.4 | 56.7 | 34.4 |
| 1 −2 0 | 3.6135 | 24.62 | 2 | 88.7 | 14.2 | 29.7 | 9.1 |
| −1 1 2 | 3.6024 | 24.69 | 2 | 39.9 | 2.9 | 25.3 | 6.6 |
| 2 −1 0 | 3.5893 | 24.79 | 2 | 110.9 | 21.9 | 32.2 | 10.7 |
| 1 1 −2 | 3.5635 | 24.97 | 2 | 108.1 | 20.5 | 32.9 | 10.9 |
| 2 1 1 | 3.4428 | 25.86 | 2 | 111.3 | 20.2 | 58.1 | 31.9 |
| −1 2 1 | 3.3930 | 26.24 | 2 | 91.5 | 13.2 | 42.3 | 16.4 |
| 2 1 −1 | 3.3895 | 26.27 | 2 | 170.4 | 45.8 | 63.1 | 36.5 |
| −2 1 1 | 3.3518 | 26.57 | 2 | 141.1 | 30.7 | 29.9 | 8.0 |
| 1 −2 1 | 3.3335 | 26.72 | 2 | 256.3 | 100.0 | 94.3 | 78.9 |
| 1 2 2 | 2.9338 | 30.44 | 2 | 118.6 | 16.2 | 27.9 | 5.4 |
| 2 2 0 | 2.9286 | 30.50 | 2 | 92.9 | 9.9 | 17.1 | 2.0 |
| 2 1 2 | 2.9042 | 30.76 | 2 | 69.7 | 5.5 | 22.6 | 3.5 |
| −1 2 2 | 2.8769 | 31.06 | 2 | 89.6 | 8.9 | 10.7 | 0.8 |
| 1 0 3 | 2.8732 | 31.10 | 2 | 81.7 | 7.4 | 37.4 | 9.3 |
| 1 0 −3 | 2.8575 | 31.28 | 2 | 144.8 | 22.8 | 35.9 | 8.5 |
| 2 1 −2 | 2.8409 | 31.47 | 2 | 93.7 | 9.4 | 26.0 | 4.4 |
| 2 −2 0 | 2.8385 | 31.49 | 2 | 141.8 | 21.5 | 21.2 | 2.9 |
| 0 1 −3 | 2.8383 | 31.50 | 2 | 148.0 | 23.5 | 49.5 | 16.0 |
| 2 −1 2 | 2.8184 | 31.72 | 2 | 87.9 | 8.2 | 23.0 | 3.4 |
| 2 2 1 | 2.8148 | 31.76 | 2 | 99.9 | 10.5 | 9.5 | 0.6 |
| 1 −2 2 | 2.8051 | 31.88 | 2 | 105.3 | 11.6 | 33.6 | 7.2 |
| −2 2 1 | 2.7255 | 32.83 | 2 | 101.1 | 10.0 | 13.7 | 1.1 |
| −1 1 3 | 2.7156 | 32.96 | 2 | 72.2 | 5.1 | 18.6 | 2.1 |
| 1 1 −3 | 2.6814 | 33.39 | 2 | 100.4 | 9.5 | 10.9 | 0.7 |
| 1 −1 3 | 2.6762 | 33.46 | 2 | 80.7 | 6.1 | 8.9 | 0.5 |
| 1 3 0 | 2.6149 | 34.26 | 2 | 99.5 | 8.8 | 27.7 | 4.3 |
| 3 0 1 | 2.5982 | 34.49 | 2 | 87.0 | 6.7 | 32.4 | 5.7 |
| 0 3 −1 | 2.5961 | 34.52 | 2 | 69.8 | 4.3 | 30.3 | 5.0 |
| 3 −1 0 | 2.5429 | 35.27 | 2 | 89.3 | 6.7 | 15.6 | 1.3 |
| 2 2 2 | 2.5038 | 35.83 | 2 | 261.1 | 55.2 | 100.2 | 51.4 |
| −1 3 1 | 2.4902 | 36.04 | 2 | 108.8 | 9.5 | 16.7 | 1.4 |
| 3 −1 1 | 2.4491 | 36.66 | 2 | 109.1 | 9.2 | 26.8 | 3.5 |
| 2 0 −3 | 2.4341 | 36.90 | 2 | 143.0 | 15.5 | 51.4 | 12.8 |
| −2 2 2 | 2.4340 | 36.90 | 2 | 153.1 | 17.8 | 85.3 | 35.3 |
| 0 2 −3 | 2.4152 | 37.20 | 2 | 138.4 | 14.3 | 53.0 | 13.4 |
| 1 2 3 | 2.4016 | 37.42 | 2 | 86.8 | 5.5 | 34.0 | 5.5 |
| 2 −2 2 | 2.3961 | 37.50 | 2 | 107.4 | 8.4 | 14.0 | 0.9 |
| 2 1 3 | 2.3807 | 37.76 | 2 | 65.2 | 3.1 | 40.7 | 7.7 |
| −2 1 3 | 2.3385 | 38.46 | 2 | 17.9 | 0.2 | 55.1 | 13.7 |
| 1 2 −3 | 2.3222 | 38.74 | 2 | 152.3 | 15.8 | 92.0 | 37.6 |
| 2 −1 3 | 2.3215 | 38.76 | 2 | 26.3 | 0.5 | 54.0 | 12.9 |
| 1 3 2 | 2.3075 | 39.00 | 2 | 66.0 | 2.9 | 43.7 | 8.4 |
| 1 −2 3 | 2.3072 | 39.01 | 2 | 85.6 | 4.9 | 45.3 | 9.0 |
| 2 3 0 | 2.2997 | 39.14 | 2 | 69.0 | 3.2 | 36.6 | 5.9 |
| 3 1 2 | 2.2747 | 39.59 | 2 | 101.9 | 6.7 | 7.4 | 0.2 |
| −1 3 2 | 2.2684 | 39.70 | 2 | 32.0 | 0.7 | 40.9 | 7.1 |
| 2 3 1 | 2.2485 | 40.07 | 2 | 47.0 | 1.4 | 49.7 | 10.3 |
| 1 3 −2 | 2.2393 | 40.24 | 2 | 106.1 | 7.1 | 5.6 | 0.1 |
| 3 2 1 | 2.2350 | 40.32 | 2 | 132.3 | 10.9 | 81.2 | 27.2 |
| −3 1 2 | 2.2274 | 40.47 | 2 | 105.6 | 6.9 | 14.9 | 0.9 |
| 3 −2 0 | 2.2245 | 40.52 | 2 | 53.2 | 1.7 | 47.6 | 9.3 |
| 2 3 −1 | 2.2138 | 40.72 | 2 | 140.5 | 12.0 | 60.6 | 14.9 |
| 3 2 −1 | 2.2081 | 40.83 | 2 | 90.4 | 5.0 | 34.4 | 4.8 |
| −2 3 1 | 2.1824 | 41.34 | 2 | 12.3 | 0.1 | 50.6 | 10.1 |
| −3 2 1 | 2.1678 | 41.63 | 2 | 142.6 | 11.8 | 64.7 | 16.4 |
| 2 −3 1 | 2.1595 | 41.80 | 2 | 35.9 | 0.7 | 54.5 | 11.5 |
| −1 1 4 | 2.1426 | 42.14 | 2 | 111.9 | 7.1 | 17.8 | 1.2 |
| 1 1 −4 | 2.1172 | 42.67 | 2 | 97.5 | 5.2 | 20.9 | 1.6 |
| 1 −1 4 | 2.1167 | 42.68 | 2 | 45.4 | 1.1 | 44.0 | 7.2 |
| 0 3 3 | 2.0744 | 43.60 | 2 | 100.0 | 5.2 | 9.9 | 0.3 |
| 3 0 3 | 2.0347 | 44.49 | 2 | 123.7 | 7.7 | 25.4 | 2.2 |
| 0 2 4 | 2.0335 | 44.52 | 2 | 104.0 | 5.4 | 31.5 | 3.4 |
| −2 3 2 | 2.0275 | 44.66 | 2 | 113.0 | 6.3 | 50.0 | 8.6 |
| 3 0 −3 | 2.0181 | 44.88 | 2 | 91.4 | 4.1 | 54.3 | 10.1 |
| 0 3 −3 | 2.0061 | 45.16 | 2 | 96.4 | 4.5 | 60.1 | 12.2 |
| 2 0 −4 | 1.9915 | 45.51 | 2 | 112.4 | 6.0 | 42.3 | 6.0 |
| 1 2 4 | 1.9831 | 45.71 | 2 | 75.8 | 2.7 | 49.4 | 8.1 |
| 4 0 −1 | 1.9756 | 45.90 | 2 | 33.9 | 0.5 | 39.7 | 5.2 |
| 1 4 1 | 1.9708 | 46.02 | 2 | 112.5 | 5.9 | 22.2 | 1.6 |
| 3 1 −3 | 1.9601 | 46.28 | 2 | 107.9 | 5.3 | 15.5 | 0.8 |
| 1 −3 3 | 1.9395 | 46.80 | 2 | 86.8 | 3.4 | 43.5 | 6.0 |
| 1 2 −4 | 1.9233 | 47.22 | 2 | 39.0 | 0.7 | 51.6 | 8.4 |
| −4 1 1 | 1.9106 | 47.55 | 2 | 31.4 | 0.4 | 51.4 | 8.2 |
| 0 4 2 | 1.8960 | 47.94 | 2 | 134.9 | 7.7 | 21.1 | 1.4 |
| 4 0 2 | 1.8599 | 48.93 | 2 | 119.9 | 5.8 | 34.8 | 3.6 |
| 3 2 3 | 1.8568 | 49.02 | 2 | 34.4 | 0.5 | 62.5 | 11.5 |
| 4 2 0 | 1.8398 | 49.50 | 2 | 55.6 | 1.2 | 54.7 | 8.7 |
| −1 4 2 | 1.8331 | 49.70 | 2 | 82.8 | 2.7 | 51.6 | 7.7 |
| 2 3 −3 | 1.8106 | 50.36 | 2 | 73.7 | 2.1 | 75.3 | 16.0 |
| −3 2 3 | 1.8098 | 50.38 | 2 | 116.0 | 5.1 | 62.4 | 10.9 |
| 2 −4 0 | 1.8068 | 50.47 | 2 | 100.5 | 3.8 | 59.1 | 9.8 |
| 1 0 5 | 1.7955 | 50.81 | 2 | 156.1 | 9.0 | 88.7 | 21.8 |
| 1 −4 2 | 1.7932 | 50.88 | 2 | 130.4 | 6.3 | 35.5 | 3.5 |
| 3 −2 3 | 1.7902 | 50.97 | 2 | 104.1 | 4.0 | 45.6 | 5.7 |
| 3 3 −2 | 1.7778 | 51.35 | 2 | 132.5 | 6.3 | 53.7 | 7.8 |
| −3 3 2 | 1.7606 | 51.89 | 2 | 53.1 | 1.0 | 47.9 | 6.1 |
| 1 3 4 | 1.7565 | 52.02 | 2 | 50.1 | 0.9 | 54.4 | 7.9 |
| 3 1 4 | 1.7349 | 52.72 | 2 | 80.0 | 2.2 | 45.9 | 5.5 |
| −3 1 4 | 1.7069 | 53.65 | 2 | 97.0 | 3.1 | 60.0 | 9.1 |
| 3 −1 4 | 1.7024 | 53.81 | 2 | 99.1 | 3.2 | 51.5 | 6.7 |
| 4 2 −2 | 1.6948 | 54.07 | 2 | 162.9 | 8.5 | 76.4 | 14.6 |
| 1 −3 4 | 1.6874 | 54.32 | 2 | 157.3 | 7.9 | 71.7 | 12.8 |
| −1 4 3 | 1.6820 | 54.51 | 2 | 153.4 | 7.4 | 72.7 | 13.1 |
| 2 −4 2 | 1.6667 | 55.05 | 2 | 131.8 | 5.4 | 77.4 | 14.6 |
| 4 3 1 | 1.6345 | 56.24 | 2 | 94.8 | 2.6 | 49.1 | 5.7 |
| 1 −2 5 | 1.6212 | 56.74 | 2 | 88.3 | 2.2 | 53.2 | 6.6 |
| 1 5 0 | 1.6173 | 56.89 | 2 | 8.0 | 0.0 | 47.2 | 5.1 |
| 0 5 −1 | 1.6052 | 57.36 | 2 | 134.4 | 5.1 | 56.3 | 7.2 |
| 2 3 −4 | 1.5991 | 57.59 | 2 | 81.0 | 1.8 | 55.1 | 6.9 |
| 5 0 −1 | 1.5944 | 57.78 | 2 | 145.9 | 5.9 | 77.2 | 13.5 |
| −3 4 1 | 1.5909 | 57.92 | 2 | 119.8 | 3.9 | 94.7 | 20.2 |
| −4 3 1 | 1.5838 | 58.20 | 2 | 190.2 | 9.8 | 90.4 | 18.2 |
| 0 4 4 | 1.5558 | 59.36 | 2 | 89.2 | 2.1 | 101.6 | 22.3 |
| 0 0 6 | 1.5315 | 60.39 | 2 | 18.5 | 0.1 | 57.8 | 7.1 |
| 4 0 4 | 1.5260 | 60.63 | 2 | 77.3 | 1.5 | 62.0 | 8.1 |
| 2 5 1 | 1.5246 | 60.69 | 2 | 58.7 | 0.9 | 50.9 | 5.4 |
| 3 0 −5 | 1.5138 | 61.17 | 2 | 135.3 | 4.5 | 52.7 | 5.7 |
| 4 0 −4 | 1.5136 | 61.18 | 2 | 111.7 | 3.0 | 85.3 | 15.0 |
| 2 5 −1 | 1.5075 | 61.46 | 2 | 37.4 | 0.3 | 50.1 | 5.1 |
| 0 4 −4 | 1.5046 | 61.59 | 2 | 78.4 | 1.5 | 70.1 | 10.1 |
| −1 1 6 | 1.4852 | 62.48 | 2 | 66.8 | 1.0 | 58.6 | 6.9 |
| −5 2 1 | 1.4736 | 63.03 | 2 | 28.2 | 0.2 | 54.9 | 6.0 |
| 4 3 3 | 1.4713 | 63.14 | 2 | 81.7 | 1.5 | 58.0 | 6.6 |
| 4 4 0 | 1.4643 | 63.48 | 2 | 39.7 | 0.4 | 61.0 | 7.3 |
| 3 5 0 | 1.4218 | 65.61 | 2 | 108.4 | 2.5 | 63.2 | 7.5 |
| 4 4 2 | 1.4074 | 66.37 | 2 | 143.7 | 4.2 | 66.3 | 8.1 |
| 4 4 −2 | 1.3832 | 67.68 | 2 | 70.4 | 1.0 | 74.3 | 9.9 |
| 5 2 3 | 1.3757 | 68.10 | 2 | 167.5 | 5.4 | 106.1 | 20.0 |
| −2 5 3 | 1.3652 | 68.70 | 2 | 161.6 | 4.9 | 86.9 | 13.3 |
| −4 4 2 | 1.3628 | 68.84 | 2 | 74.0 | 1.0 | 61.3 | 6.6 |
| 0 5 4 | 1.3565 | 69.20 | 2 | 88.2 | 1.5 | 55.2 | 5.3 |
| 2 5 −3 | 1.3551 | 69.28 | 2 | 92.5 | 1.6 | 56.0 | 5.4 |
| 4 −4 2 | 1.3494 | 69.62 | 2 | 81.7 | 1.2 | 53.8 | 5.0 |
| 1 5 4 | 1.3447 | 69.90 | 2 | 85.8 | 1.3 | 68.6 | 8.1 |

### Limits

As a test, six supercells were drawn from the harmonic phonons' own distribution of displacements, with zero-point motion. This is the rms force that the harmonic constants miss in them, as a share of the whole, at the first of 100, 300 and 600 K where it passes 40%. The test's supercell is smaller than the phonons', and has harmonic constants of its own. A large share need not shift an element's mean frequency much.

| T (K) | All atoms of S2 | Be | O | V | Cu | I |
| --- | --- | --- | --- | --- | --- | --- |
| 600 | 33% | 38% | 34% | 29% | 35% | 43% |

Texture, absorption, anomalous scattering and diffuse scattering are left out. The neutron pattern is the nuclei's alone, with no magnetic lines. For I in S2 43% of the rms force isn't harmonic at 600 K, so that element's motion is rough from there. No separate long-range electric term is added to the phonons, so the splitting of longitudinal from transverse optical modes is missing at Γ and rough near it.

## Local structure and the atoms' vibrations of polymorph S2

The phonons here are calculated in the learned interatomic potential that was used for the structure search.

Total scattering and X-ray absorption fine structure see distances between atoms, blurred by vibration. Neighbours tend to move together, so the blur is less than their separate motions would give. For two atoms joined by the unit vector d, the mean square relative displacement is σ² = d·U₁·d + d·U₂·d − 2⟨(d·u₁)(d·u₂)⟩, where U is an atom's own mean square displacement and the last term is summed over all the phonons with their phases.

### Polymorph S2

The phonons are the learned potential's, from a supercell of 2772 atoms and a mesh of 8×8×6 wave vectors. Distances are those of its static structure, with no thermal expansion.

#### Near contacts

Each row is a set of contacts that symmetry makes equal, in the first shell of its two elements. Two elements are listed if their shortest distance is within 1.25 times the larger of their nearest-neighbour distances. A shell ends at the widest gap in their distances that begins within 1.35 times the shortest. σ² is in Å². The last column is the share of the two atoms' separate motion at 300 K that their moving together removes.

| Pair | Length (Å) | In the primitive cell | σ² at 20 K | σ² at 100 K | σ² at 200 K | σ² at 300 K | σ² at 450 K | σ² at 600 K | Correlation |
| --- | --- | --- | --- | --- | --- | --- | --- | --- | --- |
| Be–O | 1.580 | 1 | 0.0036 | 0.0036 | 0.0037 | 0.0039 | 0.0044 | 0.0052 | 75% |
| Be–O | 1.587 | 1 | 0.0037 | 0.0037 | 0.0038 | 0.0040 | 0.0046 | 0.0053 | 79% |
| Be–O | 1.598 | 1 | 0.0039 | 0.0039 | 0.0040 | 0.0043 | 0.0049 | 0.0058 | 75% |
| Be–O | 1.598 | 1 | 0.0037 | 0.0037 | 0.0038 | 0.0040 | 0.0046 | 0.0054 | 73% |
| Be–O | 1.604 | 1 | 0.0040 | 0.0040 | 0.0041 | 0.0043 | 0.0050 | 0.0059 | 73% |
| Be–O | 1.605 | 1 | 0.0039 | 0.0039 | 0.0040 | 0.0043 | 0.0050 | 0.0059 | 76% |
| Be–O | 1.607 | 1 | 0.0040 | 0.0040 | 0.0041 | 0.0044 | 0.0052 | 0.0061 | 73% |
| Be–O | 1.610 | 1 | 0.0039 | 0.0040 | 0.0041 | 0.0044 | 0.0051 | 0.0060 | 73% |
| Be–O | 1.614 | 1 | 0.0041 | 0.0041 | 0.0042 | 0.0045 | 0.0052 | 0.0062 | 71% |
| Be–O | 1.616 | 1 | 0.0041 | 0.0042 | 0.0043 | 0.0046 | 0.0054 | 0.0064 | 76% |
| Be–O | 1.617 | 1 | 0.0040 | 0.0041 | 0.0042 | 0.0045 | 0.0053 | 0.0062 | 73% |
| Be–O | 1.626 | 1 | 0.0041 | 0.0042 | 0.0043 | 0.0046 | 0.0054 | 0.0065 | 69% |
| Be–O | 1.635 | 1 | 0.0043 | 0.0043 | 0.0045 | 0.0048 | 0.0057 | 0.0068 | 72% |
| Be–O | 1.638 | 1 | 0.0043 | 0.0043 | 0.0045 | 0.0048 | 0.0057 | 0.0068 | 71% |
| Be–O | 1.639 | 1 | 0.0043 | 0.0043 | 0.0045 | 0.0049 | 0.0058 | 0.0070 | 68% |
| Be–O | 1.640 | 1 | 0.0044 | 0.0044 | 0.0046 | 0.0050 | 0.0059 | 0.0071 | 72% |
| Be–O | 1.642 | 1 | 0.0044 | 0.0044 | 0.0046 | 0.0050 | 0.0060 | 0.0071 | 71% |
| Be–O | 1.642 | 1 | 0.0044 | 0.0044 | 0.0045 | 0.0049 | 0.0058 | 0.0070 | 69% |
| Be–O | 1.644 | 1 | 0.0043 | 0.0044 | 0.0046 | 0.0050 | 0.0060 | 0.0072 | 71% |
| Be–O | 1.647 | 1 | 0.0046 | 0.0046 | 0.0048 | 0.0052 | 0.0062 | 0.0075 | 73% |
| Be–O | 1.649 | 1 | 0.0044 | 0.0045 | 0.0046 | 0.0050 | 0.0060 | 0.0072 | 65% |
| Be–O | 1.649 | 1 | 0.0045 | 0.0045 | 0.0047 | 0.0051 | 0.0061 | 0.0073 | 68% |
| Be–O | 1.649 | 1 | 0.0045 | 0.0046 | 0.0048 | 0.0052 | 0.0063 | 0.0076 | 69% |
| Be–O | 1.661 | 1 | 0.0046 | 0.0047 | 0.0049 | 0.0054 | 0.0066 | 0.0079 | 68% |
| V–O | 1.651 | 1 | 0.0015 | 0.0015 | 0.0015 | 0.0016 | 0.0017 | 0.0019 | 89% |
| V–O | 1.654 | 1 | 0.0015 | 0.0015 | 0.0015 | 0.0015 | 0.0017 | 0.0019 | 91% |
| V–O | 1.660 | 1 | 0.0015 | 0.0015 | 0.0015 | 0.0015 | 0.0017 | 0.0019 | 89% |
| V–O | 1.661 | 1 | 0.0015 | 0.0015 | 0.0015 | 0.0016 | 0.0017 | 0.0020 | 90% |
| V–O | 1.662 | 1 | 0.0015 | 0.0015 | 0.0015 | 0.0016 | 0.0017 | 0.0020 | 88% |
| V–O | 1.665 | 1 | 0.0015 | 0.0015 | 0.0015 | 0.0016 | 0.0018 | 0.0020 | 88% |
| V–O | 1.672 | 1 | 0.0015 | 0.0015 | 0.0016 | 0.0016 | 0.0018 | 0.0020 | 91% |
| V–O | 1.672 | 1 | 0.0015 | 0.0015 | 0.0015 | 0.0016 | 0.0018 | 0.0020 | 89% |
| V–O | 1.675 | 1 | 0.0016 | 0.0016 | 0.0016 | 0.0016 | 0.0018 | 0.0021 | 90% |
| V–O | 1.676 | 1 | 0.0015 | 0.0016 | 0.0016 | 0.0017 | 0.0019 | 0.0022 | 88% |
| V–O | 1.679 | 1 | 0.0015 | 0.0015 | 0.0016 | 0.0016 | 0.0018 | 0.0021 | 88% |
| V–O | 1.690 | 1 | 0.0016 | 0.0016 | 0.0017 | 0.0017 | 0.0020 | 0.0023 | 88% |
| V–O | 1.698 | 1 | 0.0016 | 0.0016 | 0.0017 | 0.0018 | 0.0020 | 0.0023 | 88% |
| V–O | 1.748 | 1 | 0.0018 | 0.0018 | 0.0018 | 0.0019 | 0.0022 | 0.0026 | 83% |
| V–O | 1.753 | 1 | 0.0018 | 0.0018 | 0.0019 | 0.0020 | 0.0023 | 0.0027 | 83% |
| V–O | 1.757 | 1 | 0.0018 | 0.0018 | 0.0018 | 0.0019 | 0.0022 | 0.0026 | 81% |
| V–O | 1.758 | 1 | 0.0018 | 0.0018 | 0.0019 | 0.0020 | 0.0023 | 0.0027 | 86% |
| V–O | 1.758 | 1 | 0.0019 | 0.0019 | 0.0020 | 0.0021 | 0.0024 | 0.0029 | 84% |
| V–O | 1.765 | 1 | 0.0018 | 0.0019 | 0.0019 | 0.0021 | 0.0024 | 0.0028 | 86% |
| V–O | 1.766 | 1 | 0.0018 | 0.0018 | 0.0019 | 0.0020 | 0.0023 | 0.0027 | 86% |
| V–O | 1.767 | 1 | 0.0018 | 0.0018 | 0.0019 | 0.0020 | 0.0023 | 0.0027 | 87% |
| V–O | 1.774 | 1 | 0.0019 | 0.0019 | 0.0020 | 0.0021 | 0.0025 | 0.0029 | 85% |
| V–O | 1.778 | 1 | 0.0019 | 0.0019 | 0.0019 | 0.0021 | 0.0024 | 0.0028 | 86% |
| V–O | 1.806 | 1 | 0.0020 | 0.0020 | 0.0021 | 0.0023 | 0.0027 | 0.0032 | 83% |
| Cu–O | 1.881 | 1 | 0.0026 | 0.0026 | 0.0028 | 0.0033 | 0.0042 | 0.0052 | 84% |
| Cu–O | 1.884 | 1 | 0.0025 | 0.0026 | 0.0029 | 0.0033 | 0.0042 | 0.0053 | 80% |
| Cu–O | 1.898 | 1 | 0.0026 | 0.0026 | 0.0029 | 0.0033 | 0.0042 | 0.0053 | 75% |
| Cu–O | 1.920 | 1 | 0.0028 | 0.0029 | 0.0033 | 0.0039 | 0.0051 | 0.0064 | 77% |
| Cu–O | 1.924 | 1 | 0.0027 | 0.0028 | 0.0031 | 0.0037 | 0.0049 | 0.0061 | 70% |
| Cu–O | 1.936 | 1 | 0.0027 | 0.0028 | 0.0033 | 0.0040 | 0.0052 | 0.0065 | 68% |
| Cu–O | 1.936 | 1 | 0.0028 | 0.0029 | 0.0033 | 0.0039 | 0.0051 | 0.0064 | 75% |
| Cu–O | 1.951 | 1 | 0.0031 | 0.0033 | 0.0039 | 0.0047 | 0.0063 | 0.0080 | 73% |
| Cu–O | 1.953 | 1 | 0.0031 | 0.0032 | 0.0037 | 0.0045 | 0.0060 | 0.0076 | 69% |
| Cu–O | 1.987 | 1 | 0.0033 | 0.0035 | 0.0042 | 0.0053 | 0.0071 | 0.0091 | 67% |
| Cu–O | 2.079 | 1 | 0.0044 | 0.0048 | 0.0064 | 0.0085 | 0.0119 | 0.0155 | 58% |
| Cu–O | 2.225 | 1 | 0.0060 | 0.0078 | 0.0122 | 0.0171 | 0.0249 | 0.0328 | 25% |
| Cu–O | 2.366 | 1 | 0.0064 | 0.0083 | 0.0130 | 0.0183 | 0.0266 | 0.0350 | 28% |
| Cu–O | 2.467 | 1 | 0.0072 | 0.0099 | 0.0162 | 0.0231 | 0.0338 | 0.0447 | 20% |
| Cu–O | 2.504 | 1 | 0.0077 | 0.0112 | 0.0188 | 0.0270 | 0.0396 | 0.0524 | 16% |
| Cu–I | 2.576 | 1 | 0.0023 | 0.0029 | 0.0044 | 0.0063 | 0.0092 | 0.0121 | 85% |
| Cu–I | 2.611 | 1 | 0.0023 | 0.0029 | 0.0045 | 0.0064 | 0.0094 | 0.0124 | 70% |
| Cu–I | 2.681 | 1 | 0.0028 | 0.0037 | 0.0061 | 0.0088 | 0.0129 | 0.0171 | 70% |
| Cu–I | 2.761 | 1 | 0.0033 | 0.0053 | 0.0093 | 0.0136 | 0.0201 | 0.0267 | 58% |

Where a shell is narrow, a measurement sees its thermal σ² and the static variance of its lengths added together. By kind, and split at any gap of over 0.2 Å, these are:

| Pair | Contacts in the primitive cell | Mean length (Å) | Static variance (Å²) | Thermal σ² at 20 K (Å²) | At 300 K | Range of lengths (Å) | Range of σ² at 300 K |
| --- | --- | --- | --- | --- | --- | --- | --- |
| Be–O | 24 | 1.625 | 0.0005 | 0.0042 | 0.0047 | 1.580 to 1.661 | 0.0039 to 0.0054 |
| V–O | 24 | 1.714 | 0.0025 | 0.0017 | 0.0018 | 1.651 to 1.806 | 0.0015 to 0.0023 |
| Cu–O | 15 | 2.061 | 0.0447 | 0.0040 | 0.0089 | 1.881 to 2.504 | 0.0033 to 0.0270 |
| Cu–I | 4 | 2.657 | 0.0050 | 0.0027 | 0.0088 | 2.576 to 2.761 | 0.0063 to 0.0136 |

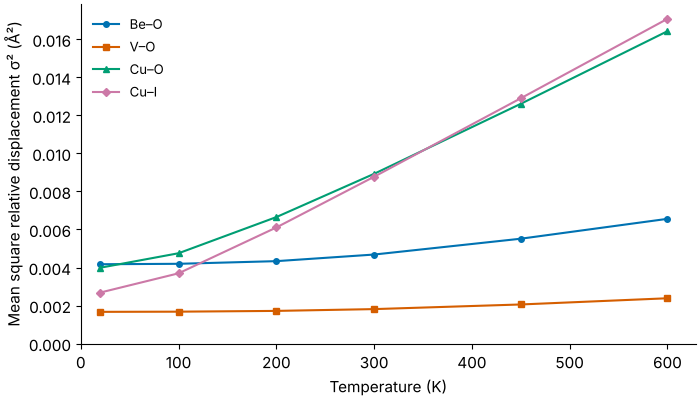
The mean σ² of each kind of near contact in S2. A stiff bond has a small value that rises slowly.

#### Pair distribution

Every pair within 13.5 Å adds a Gaussian of variance σ² at its distance. With ρᵢⱼ(r) the pairs of two elements per Å and per atom, each counted from both of its atoms, ρ the atoms per Å³ and w an element's weight, G(r) = Σ wᵢ·wⱼ·ρᵢⱼ(r)/(⟨w⟩²·r) − 4πr·ρ. Here ρ = 1/14.625. For X-rays w is taken as the atomic number, and for neutrons it is the natural element's scattering length in pymatgen's table. That length is negative for V, whose pairs with the other elements give negative peaks. At 300 K, in 1/Å²:

| r (Å) | X-rays | neutrons |
| --- | --- | --- |
| 1.20 | −1.03 | −1.03 |
| 1.30 | −1.12 | −1.12 |
| 1.40 | −1.20 | −1.16 |
| 1.50 | −1.13 | 0.18 |
| 1.60 | 0.17 | 4.49 |
| 1.70 | 2.45 | 1.60 |
| 1.80 | 0.70 | −0.94 |
| 1.90 | 0.13 | 0.53 |
| 2.00 | −0.69 | −0.42 |
| 2.10 | −1.52 | −1.44 |
| 2.20 | −1.69 | −1.64 |
| 2.30 | −1.75 | −1.66 |
| 2.40 | −1.61 | −1.33 |
| 2.50 | −0.57 | −0.26 |
| 2.60 | 1.32 | 1.66 |
| 2.70 | 1.24 | 2.84 |
| 2.80 | 0.20 | 2.04 |
| 2.90 | −0.91 | −0.15 |
| 3.00 | −1.56 | −1.39 |
| 3.10 | −1.22 | −1.84 |
| 3.20 | −0.29 | −1.72 |
| 3.30 | 0.10 | −1.22 |
| 3.40 | 0.47 | −0.89 |
| 3.50 | 0.36 | −0.56 |
| 3.60 | 0.22 | 0.02 |
| 3.70 | 0.52 | 0.52 |
| 3.80 | 0.85 | 0.74 |
| 3.90 | 0.79 | 0.59 |
| 4.00 | 0.54 | 0.24 |
| 4.10 | 0.28 | −0.15 |
| 4.20 | 0.25 | −0.15 |
| 4.30 | 0.28 | 0.16 |
| 4.40 | 0.06 | −0.04 |
| 4.50 | −0.14 | −0.54 |
| 4.60 | −0.15 | −0.83 |
| 4.70 | −0.20 | −0.60 |
| 4.80 | −0.40 | −0.14 |
| 4.90 | −0.48 | 0.40 |
| 5.00 | −0.34 | 0.91 |
| 5.10 | −0.16 | 1.05 |
| 5.20 | 0.10 | 0.90 |
| 5.30 | 0.31 | 0.63 |
| 5.40 | 0.20 | 0.33 |
| 5.50 | 0.43 | 0.23 |
| 5.60 | 0.90 | 0.18 |
| 5.70 | 0.64 | −0.08 |
| 5.80 | 0.16 | −0.41 |
| 5.90 | −0.16 | −0.64 |
| 6.00 | −0.47 | −0.83 |
| 6.10 | −0.56 | −0.90 |
| 6.20 | −0.50 | −0.72 |
| 6.30 | −0.63 | −0.55 |
| 6.40 | −0.95 | −0.60 |
| 6.50 | −1.12 | −0.65 |
| 6.60 | −0.93 | −0.58 |
| 6.70 | −0.61 | −0.54 |
| 6.80 | −0.46 | −0.49 |
| 6.90 | −0.51 | −0.38 |
| 7.00 | −0.34 | −0.08 |
| 7.10 | 0.25 | 0.42 |
| 7.20 | 0.81 | 0.81 |
| 7.30 | 1.06 | 0.96 |
| 7.40 | 0.93 | 1.05 |
| 7.50 | 0.37 | 1.05 |
| 7.60 | −0.39 | 0.78 |
| 7.70 | −0.77 | 0.46 |
| 7.80 | −0.61 | 0.32 |
| 7.90 | −0.20 | 0.40 |
| 8.00 | 0.60 | 0.80 |

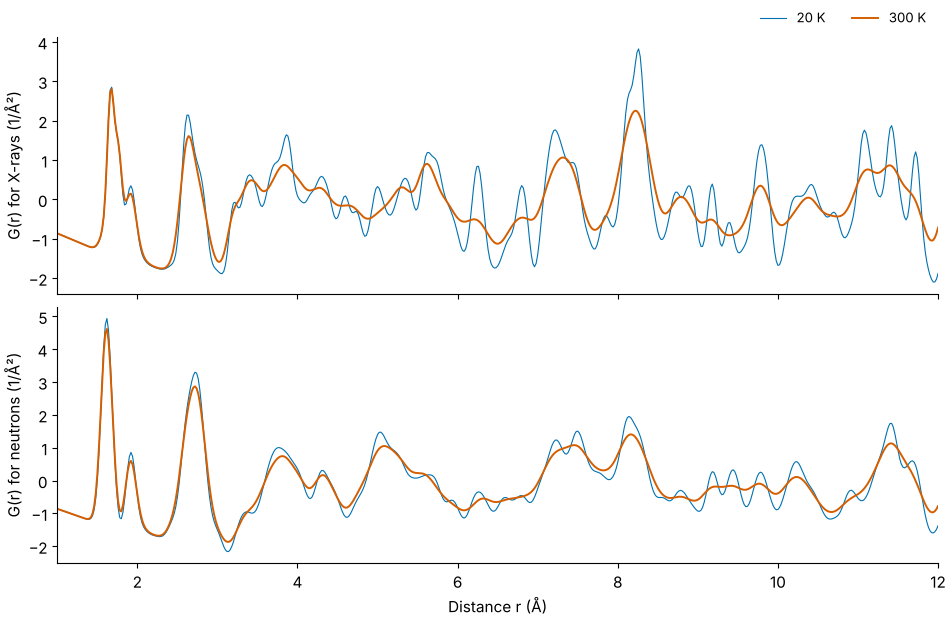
The reduced pair distribution function of S2 at 20 and 300 K, weighted for X-rays and for neutrons. The peaks' widths come from harmonic vibration alone, with no instrument's blur.

#### Kinetic energies and isotopes

An atom's kinetic energy K is half of its share of every mode's energy, and its mean force constant is its mass times its mean square angular frequency. K exceeds the classical 3kT/2 by an amount that, when hot, goes as the force constant over the mass, so among one element's sites the stiffest draws the heavy isotopes most. Modes too soft to count elsewhere are given their classical energy here. For a nominal isotope one unit heavier than the element's mean mass m, whether or not it has one, ln β = (K/kT − 3/2)/(m + 1), to first order in the mass. For the first site below at 300 K that is (65.423/25.852 − 1.5)/(9.01 + 1) = 102.94×10⁻³. Between two phases at equilibrium the difference of their 1000 ln β is the vibrational part of the fractionation, per thousand. In the heaviest elements the nucleus's size matters more.

| Element | Atoms | Nearest neighbour (Å) | K at 20 K (meV) | K at 300 K | K at 600 K | Force constant (N/m) | 1000 ln β at 300 K | At 600 K |
| --- | --- | --- | --- | --- | --- | --- | --- | --- |
| Be | 1 | 1.607 | 58.100 | 65.423 | 92.524 | 224 | 102.94 | 28.91 |
| Be | 1 | 1.580 | 58.813 | 65.963 | 92.870 | 230 | 105.03 | 29.58 |
| Be | 1 | 1.598 | 57.070 | 64.622 | 92.038 | 217 | 99.85 | 27.98 |
| Be | 1 | 1.604 | 57.606 | 65.193 | 92.418 | 223 | 102.05 | 28.71 |
| Be | 1 | 1.587 | 59.047 | 66.307 | 93.104 | 233 | 106.36 | 30.03 |
| Be | 1 | 1.598 | 59.717 | 66.944 | 93.523 | 240 | 108.82 | 30.84 |
| O | 1 | 1.647 | 43.829 | 56.917 | 87.779 | 273 | 41.27 | 11.63 |
| O | 1 | 1.616 | 42.318 | 57.175 | 88.190 | 287 | 41.86 | 12.10 |
| O | 1 | 1.614 | 43.189 | 57.736 | 88.570 | 298 | 43.14 | 12.53 |
| O | 1 | 1.587 | 43.186 | 57.926 | 88.678 | 301 | 43.57 | 12.65 |
| O | 1 | 1.649 | 44.609 | 57.192 | 87.918 | 276 | 41.90 | 11.79 |
| O | 1 | 1.607 | 40.686 | 56.692 | 88.070 | 286 | 40.76 | 11.96 |
| O | 1 | 1.649 | 42.795 | 56.378 | 87.468 | 264 | 40.05 | 11.28 |
| O | 1 | 1.580 | 41.556 | 57.277 | 88.456 | 298 | 42.09 | 12.40 |
| O | 1 | 1.604 | 41.997 | 57.309 | 88.405 | 295 | 42.17 | 12.34 |
| O | 1 | 1.642 | 45.032 | 57.314 | 87.916 | 275 | 42.18 | 11.79 |
| O | 1 | 1.598 | 42.665 | 57.639 | 88.610 | 301 | 42.92 | 12.58 |
| O | 1 | 1.642 | 45.399 | 57.228 | 87.790 | 271 | 41.98 | 11.64 |
| O | 1 | 1.649 | 43.043 | 57.500 | 88.434 | 295 | 42.60 | 12.38 |
| O | 1 | 1.640 | 43.908 | 56.619 | 87.543 | 265 | 40.60 | 11.36 |
| O | 1 | 1.635 | 44.670 | 57.039 | 87.767 | 271 | 41.55 | 11.62 |
| O | 1 | 1.617 | 42.093 | 57.063 | 88.190 | 288 | 41.61 | 12.10 |
| O | 1 | 1.661 | 42.767 | 56.470 | 87.537 | 266 | 40.26 | 11.36 |
| O | 1 | 1.605 | 41.724 | 57.291 | 88.402 | 295 | 42.13 | 12.34 |
| O | 1 | 1.610 | 41.856 | 57.614 | 88.675 | 304 | 42.86 | 12.65 |
| O | 1 | 1.644 | 40.641 | 56.087 | 87.572 | 271 | 39.39 | 11.40 |
| O | 1 | 1.638 | 45.814 | 58.030 | 88.399 | 289 | 43.81 | 12.34 |
| O | 1 | 1.639 | 41.537 | 56.449 | 87.760 | 276 | 40.21 | 11.61 |
| O | 1 | 1.626 | 43.023 | 55.877 | 87.091 | 253 | 38.91 | 10.85 |
| O | 1 | 1.598 | 45.479 | 57.868 | 88.332 | 287 | 43.44 | 12.26 |
| V | 1 | 1.654 | 39.045 | 55.157 | 86.951 | 805 | 12.20 | 3.50 |
| V | 1 | 1.651 | 38.833 | 55.086 | 86.924 | 803 | 12.15 | 3.49 |
| V | 1 | 1.661 | 39.067 | 55.350 | 87.088 | 817 | 12.34 | 3.55 |
| V | 1 | 1.675 | 39.111 | 55.238 | 87.012 | 811 | 12.26 | 3.52 |
| V | 1 | 1.660 | 39.483 | 55.335 | 87.062 | 815 | 12.33 | 3.54 |
| V | 1 | 1.662 | 38.730 | 54.928 | 86.823 | 794 | 12.03 | 3.45 |
| Cu | 1 | 1.920 | 15.429 | 41.528 | 78.982 | 146 | 1.65 | 0.43 |
| Cu | 1 | 1.881 | 16.119 | 42.050 | 79.273 | 176 | 1.96 | 0.51 |
| Cu | 1 | 1.898 | 18.906 | 42.997 | 79.766 | 227 | 2.53 | 0.66 |
| Cu | 1 | 1.924 | 17.151 | 41.950 | 79.196 | 167 | 1.90 | 0.49 |
| I | 1 | 2.576 | 7.519 | 39.411 | 77.875 | 64 | 0.19 | 0.05 |
| I | 1 | 2.611 | 7.441 | 39.351 | 77.845 | 58 | 0.17 | 0.04 |

### Limits

As a test, six supercells were drawn from the harmonic phonons' own distribution of displacements, with zero-point motion. This is the rms force that the harmonic constants miss in them, as a share of the whole, at the first of 100, 300 and 600 K where it passes 40%. The test's supercell is smaller than the phonons', and has harmonic constants of its own. A large share need not shift an element's mean frequency much.

| T (K) | All atoms of S2 | Be | O | V | Cu | I |
| --- | --- | --- | --- | --- | --- | --- |
| 600 | 33% | 38% | 34% | 29% | 35% | 43% |

The motion is harmonic, so the peaks are symmetric. These values have no error bar of their own. The potential has no spins, so magnetic order, its heat capacity and its coupling to the lattice are left out. For I in S2 43% of the rms force isn't harmonic at 600 K, so that element's motion is rough from there. No separate long-range electric term is added to the phonons, so the splitting of longitudinal from transverse optical modes is missing at Γ and rough near it.

## Optical properties of Be3V3Cu2IO12 in polymorph S2

It is one ordered structure, in space group P1.

#### Set-up

The cell has 42 atoms, and these vectors in Å, which fix the axes x, y and z and all fractional coordinates: a₁ = (8.0841, 0.0108, -0.0030); a₂ = (0.2275, 8.1822, 0.0197); a₃ = (0.0904, 0.2847, 9.1596). The ground state is that of r²SCAN+rVV10 in VASP, at 600 eV on a 2×2×2 mesh, with 324 valence electrons. A Hubbard U − J of 3.4 eV on the d shell of Cu is added, as calculated in VASP for this composition, chosen within the range tried to match HSE06's moment, and the structure is kept as it was relaxed, without a U and with the relaxation's own spins. The spins are in the lowest collinear order that was found for a cell of 42 atoms, with all parallel.

```
       N       E                     dE             d eps       ncg     rms          rms(c)
DAV:   1     0.995613469298E+04    0.99561E+04   -0.14595E+05  7232   0.248E+03
DAV:   2     0.231132620301E+04   -0.76448E+04   -0.71922E+04  8184   0.118E+03
DAV:   3     0.115858377452E+03   -0.21955E+04   -0.20373E+04 11984   0.826E+02
DAV:   4    -0.494357370951E+03   -0.61022E+03   -0.55544E+03 13028   0.565E+02
DAV:   5    -0.628691309166E+03   -0.13433E+03   -0.12935E+03 13040   0.340E+02
DAV:   6    -0.648824121933E+03   -0.20133E+02   -0.19879E+02 13008   0.135E+02    0.677E+01
DAV:   7    -0.447378251660E+03    0.20145E+03   -0.12151E+02 11736   0.167E+02    0.380E+01
DAV:   8    -0.448704504074E+03   -0.13263E+01   -0.17720E+02 12608   0.124E+02    0.460E+01
DAV:   9    -0.437681555878E+03    0.11023E+02   -0.37009E+01 12600   0.867E+01    0.314E+01
DAV:  10    -0.437201417896E+03    0.48014E+00   -0.44896E+00 12584   0.160E+01    0.304E+01
DAV:  11    -0.437127059601E+03    0.74358E-01   -0.24012E+00 12408   0.172E+01    0.221E+01
DAV:  12    -0.442246807585E+03   -0.51197E+01   -0.24638E+01 12176   0.519E+01    0.296E+01
DAV:  13    -0.436602046384E+03    0.56448E+01   -0.13213E+01 12496   0.354E+01    0.133E+01
DAV:  14    -0.436545487951E+03    0.56558E-01   -0.17117E+00 12912   0.115E+01    0.896E+00
DAV:  15    -0.436410920017E+03    0.13457E+00   -0.52396E-01 12360   0.705E+00    0.683E+00
DAV:  16    -0.436475335409E+03   -0.64415E-01   -0.70127E-02 11944   0.450E+00    0.595E+00
DAV:  17    -0.436292246637E+03    0.18309E+00   -0.97457E-01 12328   0.713E+00    0.753E-01
DAV:  18    -0.436296305940E+03   -0.40593E-02   -0.12179E-01 12464   0.343E+00    0.903E-01
DAV:  19    -0.436295497878E+03    0.80806E-03   -0.14922E-02 12768   0.127E+00    0.620E-01
DAV:  20    -0.436294334979E+03    0.11629E-02   -0.75791E-03 12424   0.772E-01    0.342E-01
DAV:  21    -0.436294552612E+03   -0.21763E-03   -0.10088E-03 12624   0.650E-01    0.211E-01
DAV:  22    -0.436294790539E+03   -0.23793E-03   -0.26445E-04 10512   0.249E-01    0.176E-01
DAV:  23    -0.436294561876E+03    0.22866E-03   -0.61048E-04 11776   0.350E-01    0.387E-02
DAV:  24    -0.436294549207E+03    0.12669E-04   -0.16981E-04 10256   0.167E-01    0.245E-02
DAV:  25    -0.436294554101E+03   -0.48937E-05   -0.18698E-05  5024   0.946E-02
   1 F= -.43629455E+03 E0= -.43629455E+03  d E =-.987961E-90  mag=     4.0000
```

Its density was then held while many empty bands were found on other meshes. ε₂ is the sum of the squared dipoles of all the vertical transitions at each energy, broadened by Gaussians of 0.1 eV, since tetrahedra need too much memory in so large a cell. This treats electrons and holes as independent, so it has no excitons, no local fields and no transitions that need a phonon. These are the optical run's main settings.

```
ENCUT = 600
NBANDS = 342
ISMEAR = 0
SIGMA = 0.1
ISPIN = 2
LDAU = True
LDAUL = -1 -1 -1 2 -1
LDAUU = 0.0 0.0 0.0 3.4 0.0
METAGGA = R2SCAN
LUSE_VDW = True
BPARAM = 11.95
CPARAM = 0.0093
ICHARG = 11
LOPTICS = True
OMEGAMAX = 120
NEDOS = 12001
CSHIFT = 1e-06
```

#### Convergence

On the 2×2×1 mesh VASP's real part begins with the static tensor:

```
  frequency dependent      REAL DIELECTRIC FUNCTION (independent particle, no local field effects) density-density
     E(ev)        X           Y           Z
    0.000000    4.321017    4.325489    4.381848
```

On the 3×3×2 mesh VASP's real part begins with the static tensor:

```
  frequency dependent      REAL DIELECTRIC FUNCTION (independent particle, no local field effects) density-density
     E(ev)        X           Y           Z
    0.000000    4.324152    4.334762    4.346672
```

| Mesh | Distinct points | Bands | Complete to (eV) | Least direct gap (eV) | ε₁(0) along x | Along y | Along z | Mean |
| --- | --- | --- | --- | --- | --- | --- | --- | --- |
| 2×2×1 | 4 | 344 | 24.71 | 1.456 | 4.320 | 4.325 | 4.381 | 4.342 |
| 3×3×2 | 10 | 352 | 25.38 | 1.462 | 4.323 | 4.334 | 4.346 | 4.334 |

A run is complete up to its top band's lowest level, measured from the valence top. VASP rounds the number of bands up to suit its processors, so two meshes can have unlike numbers. The finer mesh is the one used from here on. As a check, the static limit was also summed directly from the dipoles at the mesh's points, as ε = 1 + (8π e²/V) Σ w r²/ΔE, where r² is the squared dipole as a mean over x, y and z, with e² = 14.400 eV Å, V = 605.80 Å³ and w each point's weight with its spins. That gives 4.334, against 4.335 from VASP. Up to 22 eV, where both runs are complete, this sum is 4.242 on the coarser mesh and 4.226 on the finer. The table shows how this sum and the oscillator strengths build up with the transitions' energy.

| Up to (eV) | ε₁(0) so far | Electrons' worth of strength |
| --- | --- | --- |
| 2 | 1.075 | 0.09 |
| 3 | 1.322 | 0.73 |
| 4 | 1.611 | 2.31 |
| 5 | 2.051 | 6.20 |
| 6 | 2.473 | 11.87 |
| 7 | 2.844 | 18.70 |
| 8 | 3.157 | 26.43 |
| 9 | 3.428 | 35.00 |
| 10 | 3.619 | 42.52 |
| 12 | 3.813 | 52.59 |
| 14 | 3.933 | 61.42 |
| 16 | 4.027 | 70.76 |
| 18 | 4.107 | 80.92 |
| 20 | 4.171 | 90.95 |
| 22 | 4.226 | 101.60 |
| 24 | 4.265 | 110.54 |
| 26 | 4.290 | 117.48 |
| 28 | 4.305 | 122.22 |
| 30 | 4.311 | 124.44 |
| all | 4.334 | 144.80 |

A complete set of bands would give about the cell's 324 electrons, so 179 are missing, all in transitions above 25.38 eV. One electron's strength at the energy ΔE adds (4π e² ħ²/mV)/ΔE² = 2.28 eV²/ΔE² to the static permittivity. So the permittivity here is too low, by at most 179 × 2.28/25.38² = 0.63, and by less as far as those transitions lie higher.

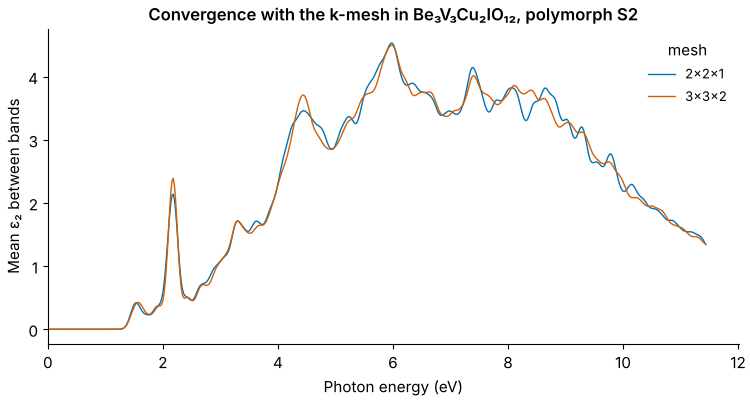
The mean ε₂ of transitions between bands on each k-mesh, as calculated, with no shift and no further smoothing.

#### The gap

The band edges were sought on the finer mesh and in a further run at the held density, at Γ and at the points where the band edges lay without a U. These are VASP's levels in eV round the gap, where the edges and the least direct gap lie.

```
 spin component 2
 k-point     2 :       0.3333    0.0000    0.0000
  band No.  band energies     occupation
    159       1.2831      1.00000
    160       1.4776      1.00000
    161       2.9632      0.00000
    162       3.1528      0.00000
 spin component 2
 k-point     3 :       0.3333    0.3333    0.3333
  band No.  band energies     occupation
    159       1.3392      1.00000
    160       1.4584      1.00000
    161       2.9161      0.00000
    162       3.1407      0.00000
```

So r²SCAN+rVV10+U has the valence top at (0.333, 0, 0), spin 2 and the conduction bottom at (0.333, 0.333, 0.333), spin 2, and its gap is 2.9161 − 1.4776 = 1.439 eV. The least direct gap is 1.458 eV, at (0.333, 0.333, 0.333), spin 2.

A semilocal functional tends to make gaps too narrow, so the levels were calculated again in the hybrid HSE06, with no U. A gap needs fewer k-points than a spectrum does. It was run at 500 eV on a 2×2×2 mesh, with the points where the band edges lay without a U added at no weight where the mesh lacks them. r²SCAN+U was run first with the same settings and no rVV10, to give the starting orbitals and a gap to compare with.

```
 spin component 1
 k-point     1 :       0.0000    0.0000    0.0000
  band No.  band energies     occupation
    163       1.3037      1.00000
    164       1.4069      1.00000
    165       3.8414      0.00000
    166       4.0694      0.00000
 k-point     2 :       0.5000    0.0000    0.0000
  band No.  band energies     occupation
    163       1.2659      1.00000
    164       1.4378      1.00000
    165       3.8392      0.00000
    166       4.0710      0.00000
 k-point     3 :       0.0000    0.5000    0.0000
  band No.  band energies     occupation
    163       1.3220      1.00000
    164       1.3847      1.00000
    165       3.8216      0.00000
    166       4.0841      0.00000
 k-point     4 :       0.5000    0.5000    0.0000
  band No.  band energies     occupation
    163       1.2463      1.00000
    164       1.3789      1.00000
    165       3.8315      0.00000
    166       4.0721      0.00000
 k-point     5 :       0.0000    0.0000    0.5000
  band No.  band energies     occupation
    163       1.3141      1.00000
    164       1.3882      1.00000
    165       3.8472      0.00000
    166       4.0841      0.00000
 k-point     6 :       0.5000    0.0000    0.5000
  band No.  band energies     occupation
    163       1.2709      1.00000
    164       1.4255      1.00000
    165       3.8447      0.00000
    166       4.0738      0.00000
 k-point     7 :       0.0000    0.5000    0.5000
  band No.  band energies     occupation
    163       1.3376      1.00000
    164       1.3578      1.00000
    165       3.8329      0.00000
    166       4.0853      0.00000
 k-point     8 :       0.5000    0.5000    0.5000
  band No.  band energies     occupation
    163       1.2739      1.00000
    164       1.3544      1.00000
    165       3.8424      0.00000
    166       4.0702      0.00000
 k-point     9 :       0.3333    0.3333    0.3333
  band No.  band energies     occupation
    163       1.2857      1.00000
    164       1.3815      1.00000
    165       3.8408      0.00000
    166       4.0750      0.00000
 spin component 2
 k-point     1 :       0.0000    0.0000    0.0000
  band No.  band energies     occupation
    159       1.3953      1.00000
    160       1.4593      1.00000
    161       2.9609      0.00000
    162       3.1527      0.00000
 k-point     2 :       0.5000    0.0000    0.0000
  band No.  band energies     occupation
    159       1.2817      1.00000
    160       1.5033      1.00000
    161       2.9755      0.00000
    162       3.1659      0.00000
 k-point     3 :       0.0000    0.5000    0.0000
  band No.  band energies     occupation
    159       1.4119      1.00000
    160       1.4555      1.00000
    161       2.9473      0.00000
    162       3.1167      0.00000
 k-point     4 :       0.5000    0.5000    0.0000
  band No.  band energies     occupation
    159       1.3494      1.00000
    160       1.4784      1.00000
    161       2.9239      0.00000
    162       3.1402      0.00000
 k-point     5 :       0.0000    0.0000    0.5000
  band No.  band energies     occupation
    159       1.3967      1.00000
    160       1.4427      1.00000
    161       2.9506      0.00000
    162       3.1623      0.00000
 k-point     6 :       0.5000    0.0000    0.5000
  band No.  band energies     occupation
    159       1.2889      1.00000
    160       1.5009      1.00000
    161       2.9617      0.00000
    162       3.1860      0.00000
 k-point     7 :       0.0000    0.5000    0.5000
  band No.  band energies     occupation
    159       1.4173      1.00000
    160       1.4435      1.00000
    161       2.9331      0.00000
    162       3.1534      0.00000
 k-point     8 :       0.5000    0.5000    0.5000
  band No.  band energies     occupation
    159       1.3644      1.00000
    160       1.4720      1.00000
    161       2.9199      0.00000
    162       3.1623      0.00000
 k-point     9 :       0.3333    0.3333    0.3333
  band No.  band energies     occupation
    159       1.3604      1.00000
    160       1.4776      1.00000
    161       2.9255      0.00000
    162       3.1504      0.00000
```

Its gap is 2.9199 − 1.5033 = 1.417 eV, and its least direct gap among these few points 1.446 eV. The hybrid then took these settings and cycles.

```
ENCUT = 500
NBANDS = 184
ISPIN = 2
GGA = PE
LHFCALC = True
HFSCREEN = 0.20787
PRECFOCK = Fast
```

```
       N       E                     dE             d eps       ncg     rms          rms(c)
DAV:   1    -0.375168451945E+03   -0.37517E+03   -0.64401E+00 12344   0.348E+01    0.396E+00
DAV:   2    -0.374891038024E+03    0.27741E+00   -0.68562E-01 12040   0.137E+01    0.193E+00
DAV:   3    -0.374895926130E+03   -0.48881E-02   -0.41228E-01 12640   0.749E+00    0.192E+00
DAV:   4    -0.374898252780E+03   -0.23266E-02   -0.47203E-02 11664   0.250E+00    0.146E+00
DAV:   5    -0.374892532201E+03    0.57206E-02   -0.33468E-02 11672   0.218E+00    0.875E-01
DAV:   6    -0.374893890291E+03   -0.13581E-02   -0.20720E-03  5192   0.107E+00    0.639E-01
DAV:   7    -0.374893279463E+03    0.61083E-03   -0.12435E-03  4640   0.737E-01    0.471E-01
DAV:   8    -0.374893410384E+03   -0.13092E-03   -0.36314E-03  6216   0.464E-01
   1 F= -.37489341E+03 E0= -.37489341E+03  d E =-.394664E-29  mag=     4.0000
```

These are its levels at every point that was run.

```
 spin component 1
 k-point     1 :       0.0000    0.0000    0.0000
  band No.  band energies     occupation
    163       0.8916      1.00000
    164       0.9948      1.00000
    165       4.3735      0.00000
    166       4.5626      0.00000
 k-point     2 :       0.5000    0.0000    0.0000
  band No.  band energies     occupation
    163       0.8736      1.00000
    164       1.0156      1.00000
    165       4.3749      0.00000
    166       4.5673      0.00000
 k-point     3 :       0.0000    0.5000    0.0000
  band No.  band energies     occupation
    163       0.9008      1.00000
    164       0.9724      1.00000
    165       4.3479      0.00000
    166       4.5820      0.00000
 k-point     4 :       0.5000    0.5000    0.0000
  band No.  band energies     occupation
    163       0.8466      1.00000
    164       0.9479      1.00000
    165       4.3640      0.00000
    166       4.5686      0.00000
 k-point     5 :       0.0000    0.0000    0.5000
  band No.  band energies     occupation
    163       0.8938      1.00000
    164       0.9794      1.00000
    165       4.3805      0.00000
    166       4.5805      0.00000
 k-point     6 :       0.5000    0.0000    0.5000
  band No.  band energies     occupation
    163       0.8743      1.00000
    164       1.0032      1.00000
    165       4.3802      0.00000
    166       4.5708      0.00000
 k-point     7 :       0.0000    0.5000    0.5000
  band No.  band energies     occupation
    163       0.9137      1.00000
    164       0.9491      1.00000
    165       4.3628      0.00000
    166       4.5808      0.00000
 k-point     8 :       0.5000    0.5000    0.5000
  band No.  band energies     occupation
    163       0.8545      1.00000
    164       0.9243      1.00000
    165       4.3772      0.00000
    166       4.5655      0.00000
 k-point     9 :       0.3333    0.3333    0.3333
  band No.  band energies     occupation
    163       0.8753      1.00000
    164       0.9571      1.00000
    165       4.3743      0.00000
    166       4.5709      0.00000
 spin component 2
 k-point     1 :       0.0000    0.0000    0.0000
  band No.  band energies     occupation
    159       0.9806      1.00000
    160       1.0595      1.00000
    161       3.2951      0.00000
    162       3.5167      0.00000
 k-point     2 :       0.5000    0.0000    0.0000
  band No.  band energies     occupation
    159       0.8863      1.00000
    160       1.0905      1.00000
    161       3.3099      0.00000
    162       3.5197      0.00000
 k-point     3 :       0.0000    0.5000    0.0000
  band No.  band energies     occupation
    159       1.0055      1.00000
    160       1.0508      1.00000
    161       3.2815      0.00000
    162       3.4724      0.00000
 k-point     4 :       0.5000    0.5000    0.0000
  band No.  band energies     occupation
    159       0.9586      1.00000
    160       1.0640      1.00000
    161       3.2550      0.00000
    162       3.4916      0.00000
 k-point     5 :       0.0000    0.0000    0.5000
  band No.  band energies     occupation
    159       0.9822      1.00000
    160       1.0471      1.00000
    161       3.2846      0.00000
    162       3.5284      0.00000
 k-point     6 :       0.5000    0.0000    0.5000
  band No.  band energies     occupation
    159       0.8945      1.00000
    160       1.0875      1.00000
    161       3.2970      0.00000
    162       3.5346      0.00000
 k-point     7 :       0.0000    0.5000    0.5000
  band No.  band energies     occupation
    159       1.0093      1.00000
    160       1.0438      1.00000
    161       3.2651      0.00000
    162       3.5140      0.00000
 k-point     8 :       0.5000    0.5000    0.5000
  band No.  band energies     occupation
    159       0.9719      1.00000
    160       1.0575      1.00000
    161       3.2510      0.00000
    162       3.5165      0.00000
 k-point     9 :       0.3333    0.3333    0.3333
  band No.  band energies     occupation
    159       0.9635      1.00000
    160       1.0653      1.00000
    161       3.2565      0.00000
    162       3.5101      0.00000
```

The valence top lies at (0.5, 0, 0) in spin 2 and the conduction bottom at (0.5, 0.5, 0.5) in spin 2, so the gap is 3.2510 − 1.0905 = 2.160 eV. Among these points the least direct gap is 2.191 eV, at (0.5, 0.5, 0). At the same settings the hybrid thus changes the gap by +0.744 eV. Those settings, with no rVV10, a lower cutoff and fewer points, take the gap from r²SCAN+rVV10+U's 1.439 to 1.417 eV, which no error bar here covers. Against the gap of the spectrum's own bands, HSE06's lies 2.1605 − 1.4385 = 0.7220 eV higher. Moving all their empty levels up by that puts their least direct gap at 1.458 + 0.722 = 2.18 eV.

These are the gaps within each spin, from the levels of those two runs.

| Spin | r²SCAN+U (eV) | HSE06 (eV) | Change |
| --- | --- | --- | --- |
| 1 | 2.384 | 3.332 | +0.948 |
| 2 | 1.417 | 2.160 | +0.743 |

So one shift doesn't suit every transition. The table of error bars also has the values with all of them moved by 0.948 eV, which shows what that could do to the permittivity and index, and doesn't apply to the edge.

For an error bar both were run again on a 1×1×1 mesh. First r²SCAN+U, then HSE06:

```
 spin component 2
 k-point     2 :       0.3333    0.3333    0.3333
  band No.  band energies     occupation
    159       1.3816      1.00000
    160       1.4918      1.00000
    161       2.9323      0.00000
    162       3.1577      0.00000
```

```
 spin component 2
 k-point     2 :       0.3333    0.3333    0.3333
  band No.  band energies     occupation
    159       0.9957      1.00000
    160       1.0987      1.00000
    161       3.2507      0.00000
    162       3.5031      0.00000
```

Here the gaps are 2.9323 − 1.4918 = 1.441 eV and 3.2507 − 1.0987 = 2.152 eV, so the hybrid's change is +0.712 eV. HSE06's gaps on the two meshes differ by |2.1605 − 2.1520| = 0.0085 eV.

Heavy atoms' orbitals make up part of the band edges, so r²SCAN+U was also run with spinors and spin–orbit coupling, self-consistently on a 2×2×2 mesh with the points where the band edges lay without a U added, and with the spins along z. Without the coupling it gave edges that are already printed above. These are the edges with it, where each level holds one electron.

```
 k-point     2 :       0.5000    0.0000    0.0000
  band No.  band energies     occupation
    321       1.3214      1.00000
    322       1.4296      1.00000
    323       1.5558      1.00000
    324       1.6237      1.00000
    325       2.9784      0.00000
    326       3.1789      0.00000
    327       3.2697      0.00000
    328       3.3939      0.00000
 k-point     8 :       0.5000    0.5000    0.5000
  band No.  band energies     occupation
    321       1.3746      1.00000
    322       1.4530      1.00000
    323       1.5177      1.00000
    324       1.5910      1.00000
    325       2.9293      0.00000
    326       3.1706      0.00000
    327       3.2035      0.00000
    328       3.4259      0.00000
```

The gap goes from 2.9199 − 1.5033 = 1.417 eV to 2.9293 − 1.6237 = 1.306 eV, a change of -0.111 eV. Added to HSE06's gap, that gives 2.05 eV. The spectrum below leaves the coupling out.

#### Which transitions are allowed

A transition's oscillator strength along an axis is f = ΔE |r|² / (ħ²/2m), with r the dipole between its two states, read from VASP's file WAVEDER. It is added up over degenerate levels, for one spin. ħ²/2m is 3.810 eV Å². Here and below, physical constants are CODATA's. V1 is the highest filled band and C1 the lowest empty one. Here a transition counts as allowed if f reaches 0.05 along some axis, as forbidden if it stays under 0.001, and as weak in between. These are the lowest at the points of the further run, among those from at most the 11 highest filled bands to at most the 7 lowest empty ones, with r²SCAN+rVV10+U's own energies.

At (0.333, 0.333, 0):

| ΔE (eV) | Spin | From | To | r² along x, y, z (Å²) | f along x | f along y | f along z | Kind |
| --- | --- | --- | --- | --- | --- | --- | --- | --- |
| 1.462 | 2 | V1 (I p 76% and O p 17%) | C1 (Cu d 64%, O p 12% and I p 11%) | 0.0497, 0.1062, 0.0097 | 0.0191 | 0.0408 | 0.0037 | weak |
| 1.599 | 2 | V2 (I p 78% and O p 14%) | C1 (Cu d 64%, O p 12% and I p 11%) | 0.0587, 0.1568, 0.0170 | 0.0246 | 0.0658 | 0.0071 | allowed |
| 1.669 | 2 | V1 (I p 76% and O p 17%) | C2 (Cu d 63%, V d 13%, O p 11% and I p 11%) | 0.0030, 0.0160, 0.0024 | 0.0013 | 0.0070 | 0.0010 | weak |
| 1.760 | 2 | V1 (I p 76% and O p 17%) | C3 (Cu d 61%, V d 16% and O p 11%) | 0.0011, 0.0052, 0.0036 | 0.0005 | 0.0024 | 0.0017 | weak |
| 1.806 | 2 | V2 (I p 78% and O p 14%) | C2 (Cu d 63%, V d 13%, O p 11% and I p 11%) | 0.0131, 0.0028, 0.0307 | 0.0062 | 0.0014 | 0.0145 | weak |
| 1.893 | 2 | V3 (I p 57% and O p 30%) | C1 (Cu d 64%, O p 12% and I p 11%) | 0.0446, 0.0523, 0.0188 | 0.0222 | 0.0260 | 0.0094 | weak |
| 1.896 | 2 | V2 (I p 78% and O p 14%) | C3 (Cu d 61%, V d 16% and O p 11%) | 0.0014, 0.0361, 0.0007 | 0.0007 | 0.0180 | 0.0004 | weak |
| 1.945 | 2 | V1 (I p 76% and O p 17%) | C4 (Cu d 63%, O p 17% and V d 15%) | 0.0080, 0.0091, 0.0105 | 0.0041 | 0.0046 | 0.0054 | weak |
| 2.082 | 2 | V2 (I p 78% and O p 14%) | C4 (Cu d 63%, O p 17% and V d 15%) | 0.0076, 0.0326, 0.0180 | 0.0042 | 0.0178 | 0.0098 | weak |
| 2.100 | 2 | V3 (I p 57% and O p 30%) | C2 (Cu d 63%, V d 13%, O p 11% and I p 11%) | 0.1817, 0.2435, 0.1017 | 0.1002 | 0.1342 | 0.0561 | allowed |
| 2.180 | 2 | V4 (O p 37%, I p 29% and Cu d 25%) | C1 (Cu d 64%, O p 12% and I p 11%) | 0.1376, 0.2622, 0.0485 | 0.0787 | 0.1500 | 0.0278 | allowed |
| 2.191 | 2 | V3 (I p 57% and O p 30%) | C3 (Cu d 61%, V d 16% and O p 11%) | 0.2247, 0.2198, 0.0868 | 0.1292 | 0.1264 | 0.0499 | allowed |

At Γ:

| ΔE (eV) | Spin | From | To | r² along x, y, z (Å²) | f along x | f along y | f along z | Kind |
| --- | --- | --- | --- | --- | --- | --- | --- | --- |
| 1.512 | 2 | V1 (I p 75% and O p 17%) | C1 (Cu d 63%, O p 11% and I p 11%) | 0.0364, 0.0586, 0.0323 | 0.0144 | 0.0233 | 0.0128 | weak |
| 1.577 | 2 | V2 (I p 78% and O p 17%) | C1 (Cu d 63%, O p 11% and I p 11%) | 0.0594, 0.0872, 0.0009 | 0.0246 | 0.0361 | 0.0004 | weak |
| 1.704 | 2 | V1 (I p 75% and O p 17%) | C2 (Cu d 63%, V d 12%, O p 11% and I p 11%) | 0.0225, 0.0133, 0.0111 | 0.0100 | 0.0059 | 0.0050 | weak |
| 1.768 | 2 | V2 (I p 78% and O p 17%) | C2 (Cu d 63%, V d 12%, O p 11% and I p 11%) | 0.0014, 0.0058, 0.0823 | 0.0006 | 0.0027 | 0.0382 | weak |
| 1.781 | 2 | V1 (I p 75% and O p 17%) | C3 (Cu d 60%, V d 16% and O p 11%) | 0.0011, 0.0050, 0.0004 | 0.0005 | 0.0023 | 0.0002 | weak |
| 1.845 | 2 | V2 (I p 78% and O p 17%) | C3 (Cu d 60%, V d 16% and O p 11%) | 0.0088, 0.0258, 0.0043 | 0.0043 | 0.0125 | 0.0021 | weak |
| 1.932 | 2 | V3 (I p 58% and O p 31%) | C1 (Cu d 63%, O p 11% and I p 11%) | 0.0588, 0.0089, 0.0267 | 0.0298 | 0.0045 | 0.0135 | weak |
| 1.970 | 2 | V1 (I p 75% and O p 17%) | C4 (Cu d 64%, O p 16% and V d 14%) | 0.0045, 0.0172, 0.0162 | 0.0023 | 0.0089 | 0.0084 | weak |
| 2.034 | 2 | V2 (I p 78% and O p 17%) | C4 (Cu d 64%, O p 16% and V d 14%) | 0.0012, 0.0068, 0.0001 | 0.0006 | 0.0037 | 0.0001 | weak |
| 2.124 | 2 | V3 (I p 58% and O p 31%) | C2 (Cu d 63%, V d 12%, O p 11% and I p 11%) | 0.0852, 0.1795, 0.0582 | 0.0475 | 0.1001 | 0.0324 | allowed |
| 2.181 | 2 | V4 (O p 36%, Cu d 30% and I p 26%) | C1 (Cu d 63%, O p 11% and I p 11%) | 0.1639, 0.1889, 0.0410 | 0.0938 | 0.1081 | 0.0235 | allowed |
| 2.201 | 2 | V3 (I p 58% and O p 31%) | C3 (Cu d 60%, V d 16% and O p 11%) | 0.2696, 0.3308, 0.0976 | 0.1558 | 0.1911 | 0.0564 | allowed |

At (0.333, 0.333, 0.333):

| ΔE (eV) | Spin | From | To | r² along x, y, z (Å²) | f along x | f along y | f along z | Kind |
| --- | --- | --- | --- | --- | --- | --- | --- | --- |
| 1.458 | 2 | V1 (I p 76% and O p 16%) | C1 (Cu d 64%, O p 11% and I p 11%) | 0.0608, 0.0688, 0.0062 | 0.0233 | 0.0263 | 0.0024 | weak |
| 1.577 | 2 | V2 (I p 77% and O p 15%) | C1 (Cu d 64%, O p 11% and I p 11%) | 0.0530, 0.1817, 0.0490 | 0.0220 | 0.0752 | 0.0203 | allowed |
| 1.682 | 2 | V1 (I p 76% and O p 16%) | C2 (Cu d 62%, V d 13%, O p 11% and I p 10%) | 0.0008, 0.0448, 0.0213 | 0.0004 | 0.0198 | 0.0094 | weak |
| 1.750 | 2 | V1 (I p 76% and O p 16%) | C3 (Cu d 61%, V d 15% and O p 11%) | 0.0003, 0.0015, 0.0173 | 0.0001 | 0.0007 | 0.0079 | weak |
| 1.801 | 2 | V2 (I p 77% and O p 15%) | C2 (Cu d 62%, V d 13%, O p 11% and I p 10%) | 0.0191, 0.0097, 0.0262 | 0.0090 | 0.0046 | 0.0124 | weak |
| 1.869 | 2 | V2 (I p 77% and O p 15%) | C3 (Cu d 61%, V d 15% and O p 11%) | 0.0055, 0.0391, 0.0040 | 0.0027 | 0.0192 | 0.0020 | weak |
| 1.893 | 2 | V3 (I p 57% and O p 30%) | C1 (Cu d 64%, O p 11% and I p 11%) | 0.0477, 0.0969, 0.0353 | 0.0237 | 0.0481 | 0.0175 | weak |
| 1.959 | 2 | V1 (I p 76% and O p 16%) | C4 (Cu d 64%, O p 17% and V d 13%) | 0.0054, 0.0067, 0.0088 | 0.0028 | 0.0035 | 0.0045 | weak |
| 2.079 | 2 | V2 (I p 77% and O p 15%) | C4 (Cu d 64%, O p 17% and V d 13%) | 0.0119, 0.0220, 0.0017 | 0.0065 | 0.0120 | 0.0009 | weak |
| 2.117 | 2 | V3 (I p 57% and O p 30%) | C2 (Cu d 62%, V d 13%, O p 11% and I p 10%) | 0.1715, 0.1765, 0.1296 | 0.0953 | 0.0981 | 0.0720 | allowed |
| 2.172 | 2 | V4 (O p 38%, I p 29% and Cu d 25%) | C1 (Cu d 64%, O p 11% and I p 11%) | 0.1324, 0.2695, 0.0505 | 0.0755 | 0.1536 | 0.0288 | allowed |
| 2.185 | 2 | V3 (I p 57% and O p 30%) | C3 (Cu d 61%, V d 15% and O p 11%) | 0.2485, 0.2551, 0.0577 | 0.1425 | 0.1463 | 0.0331 | allowed |

The lowest transition, at (0.333, 0.333, 0.333), goes from I p 76% and O p 16% to Cu d 64%, O p 11% and I p 11%. It is weak, with f = 0.026 along y. The lowest allowed one at the points listed lies 0.119 eV higher, at (0.333, 0.333, 0.333).

#### The spectrum

These are rows of VASP's imaginary part, every 0.1 eV and then every 0.5, on the 3×3×2 mesh, from just under the gap, before any shift.

```
  frequency dependent IMAGINARY DIELECTRIC FUNCTION (independent particle, no local field effects) density-density
     E(ev)      X         Y         Z
    1.200000    0.000110    0.000179    0.000021
    1.300000    0.008919    0.015015    0.002041
    1.400000    0.112487    0.206338    0.033595
    1.500000    0.295583    0.659094    0.123812
    1.600000    0.275836    0.774021    0.178457
    1.700000    0.157524    0.414259    0.237127
    1.800000    0.184301    0.326075    0.258843
    1.900000    0.342698    0.496729    0.282844
    2.000000    0.431637    0.603235    0.317443
    2.100000    1.651695    2.242181    0.853658
    2.200000    2.496464    3.353428    0.975488
    2.300000    0.940486    1.239347    0.375642
    2.400000    0.493477    0.580673    0.432330
    2.500000    0.326719    0.528625    0.506261
    2.600000    0.319488    0.577099    0.816997
    2.700000    0.421051    0.583531    1.106381
    2.800000    0.568081    0.637411    0.942987
    2.900000    0.802356    0.804302    1.143238
    3.000000    1.079062    0.771880    1.359085
    3.100000    1.298445    0.890160    1.400456
    3.200000    1.456293    1.356920    1.597005
    3.300000    1.609606    1.765001    1.765827
    3.400000    1.447825    1.612653    1.759255
    3.500000    1.395833    1.567045    1.574876
    3.600000    1.485427    1.911325    1.357153
    3.700000    1.565121    2.144295    1.233880
    3.800000    1.740903    2.093281    1.318536
    3.900000    2.102890    2.181690    1.584379
    4.000000    2.510698    2.179244    2.169646
    4.100000    2.623056    2.347133    2.755254
    4.200000    2.639954    2.749951    3.304319
    4.300000    3.068780    2.972537    3.945615
    4.400000    3.776696    3.019995    4.183609
    4.500000    3.925006    2.852311    4.099154
    4.600000    3.365604    2.702342    3.725308
    4.700000    3.201316    2.613251    3.379604
    4.800000    3.087316    2.473955    3.174141
    4.900000    3.024826    2.468448    3.055289
    5.000000    3.049561    2.594885    3.046599
    5.100000    3.157217    2.676344    3.356925
    5.200000    3.455810    2.741206    3.577729
    5.300000    3.644005    2.785421    3.575554
    5.400000    3.920013    2.971778    3.635471
    5.500000    3.979919    3.348503    3.750944
    5.600000    3.896404    3.493268    3.843180
    5.700000    3.934857    3.511957    4.106722
    5.800000    4.238351    3.717235    4.466273
    5.900000    4.493436    4.015887    4.696363
    6.000000    4.560198    4.139440    4.794158
    6.100000    4.208463    3.883520    4.590837
    6.200000    3.943365    3.693933    4.320017
    6.300000    3.768259    3.536395    3.994548
    6.400000    3.659721    3.542497    3.905239
    6.500000    3.661131    3.522232    4.080231
    6.600000    3.639651    3.533623    4.087388
    6.700000    3.598983    3.506421    3.990650
    6.800000    3.484230    3.281235    3.626824
    6.900000    3.309895    3.507346    3.336644
    7.000000    3.221980    3.606311    3.403948
    7.100000    3.151607    3.544167    3.696226
    7.200000    3.091718    3.623022    3.872499
    7.300000    3.296979    4.116979    3.878673
    7.400000    3.719417    4.399025    3.929293
    7.500000    3.609596    4.138806    3.778647
    7.600000    3.506877    3.991381    3.692953
    7.700000    3.656817    3.771185    3.535601
    7.800000    3.609468    3.769163    3.319818
    7.900000    3.525714    3.938178    3.411983
    8.000000    3.615527    3.924546    3.617297
    8.100000    3.747460    3.984530    3.842280
    8.200000    3.473447    3.700887    4.157446
    8.300000    3.282348    3.585982    4.317518
    8.400000    3.450847    3.685122    4.183037
    8.500000    3.460665    3.580837    3.961920
    8.600000    3.506223    3.490443    3.970747
    8.700000    3.630458    3.363731    3.702342
    8.800000    3.491391    3.170608    3.342478
    8.900000    3.397608    3.110310    3.125681
    9.000000    3.447470    3.141746    3.200593
    9.100000    3.404375    3.131597    3.202774
    9.200000    3.329862    3.043741    2.990971
    9.300000    3.444907    2.935214    2.976547
    9.400000    3.120178    2.738488    2.969487
    9.500000    2.796176    2.631670    2.807216
    9.600000    2.861047    2.602964    2.493903
    9.700000    2.894743    2.658028    2.346170
    9.800000    2.742409    2.693977    2.418525
    9.900000    2.615119    2.493422    2.326820
   10.000000    2.497957    2.328167    2.184954
   10.100000    2.149494    2.090209    2.141326
   10.200000    2.107487    1.979630    2.164817
   10.300000    2.111398    1.923824    2.117870
   10.400000    2.018725    1.886990    1.960609
   10.500000    2.041499    1.906997    1.912768
   10.600000    1.881719    1.989063    1.853104
   10.700000    1.782425    2.009874    1.765561
   10.800000    1.702405    1.765052    1.670021
   10.900000    1.731393    1.588553    1.614573
   11.000000    1.820899    1.483335    1.545486
   11.100000    1.744275    1.424296    1.463105
   11.200000    1.642655    1.357775    1.381909
   11.300000    1.604989    1.422800    1.343668
   11.400000    1.501893    1.346179    1.277090
   11.500000    1.456169    1.306040    1.289142
   12.000000    1.403541    1.307298    1.242180
   12.500000    1.302039    1.234000    1.185201
   13.000000    1.297919    1.243541    1.127050
   13.500000    1.166704    1.180361    1.198531
   14.000000    1.142003    1.171870    1.163001
   14.500000    1.102061    1.124287    1.155661
   15.000000    1.131948    1.134967    1.144378
   15.500000    1.095601    1.110339    1.177917
   16.000000    1.021686    1.123155    1.077780
   16.500000    1.075283    1.124964    1.126986
   17.000000    1.062549    1.070907    1.129383
   17.500000    1.034034    0.984691    1.096553
   18.000000    1.016394    0.960078    1.059143
   18.500000    0.972206    0.949443    1.011276
   19.000000    0.912357    0.969368    0.956258
   19.500000    0.904141    0.914295    0.939503
   20.000000    0.903113    0.862300    0.880560
   20.500000    0.875913    0.837446    0.872955
   21.000000    0.997903    1.089884    1.076658
   21.500000    0.951107    0.856235    0.862217
   22.000000    0.828466    0.824887    0.764292
   22.500000    0.799073    0.775904    0.742991
   23.000000    0.703426    0.685608    0.664710
   23.500000    0.610601    0.640218    0.614063
   24.000000    0.572922    0.567870    0.570854
```

Every transition under 30 eV was moved up by the 0.722 eV that brings the gap to HSE06's, with its dipole kept, and ε₁ was found again. That takes the mean static permittivity from 4.33 to 3.96, with principal values from 3.86 to 4.12.

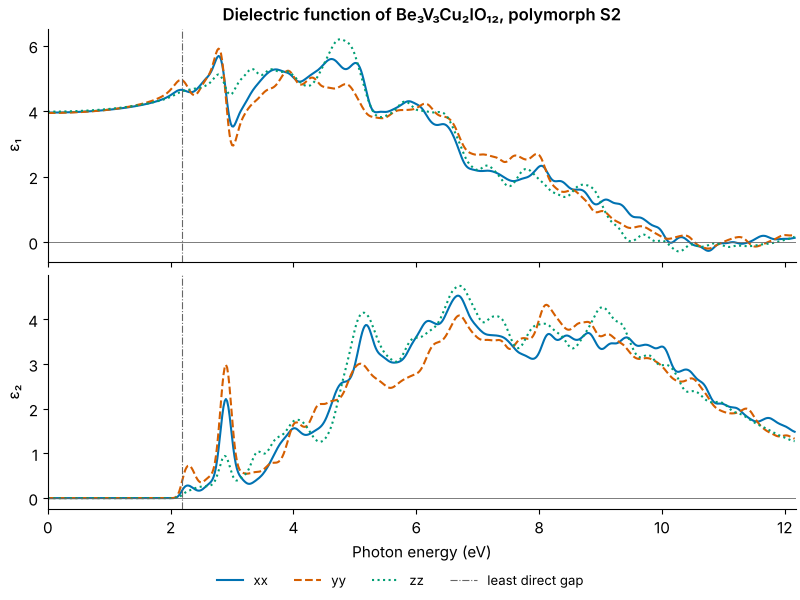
The real (top) and imaginary (bottom) diagonal parts of the dielectric tensor from independent transitions in r²SCAN+rVV10+U, moved up by 0.72 eV to HSE06's gap, smoothed by 0.05 eV.

The table gives the tensor that results, in the axes above, each value as a mean over 0.02 eV. The complex index is n + ik = √ε, the absorption coefficient is α = 4πk/λ, and the reflectance face on is |(√ε − 1)/(√ε + 1)|². In the table n, k and α are those of the mean of the tensor's diagonal, and R is the mean over its three principal polarisations.

| Energy (eV) | ε₁ xx | ε₁ yy | ε₁ zz | ε₁ xy | ε₁ xz | ε₁ yz | ε₂ xx | ε₂ yy | ε₂ zz | ε₂ xy | ε₂ xz | ε₂ yz | n | k | α (1/µm) | R (%) |
| --- | --- | --- | --- | --- | --- | --- | --- | --- | --- | --- | --- | --- | --- | --- | --- | --- |
| 0.0 | 3.96 | 3.95 | 3.99 | 0.08 | 0.09 | 0.06 | 0.00 | 0.00 | 0.00 | 0.00 | 0.00 | 0.00 | 1.991 | 0.000 | 0.00 | 11.0 |
| 0.5 | 3.98 | 3.97 | 4.01 | 0.08 | 0.09 | 0.06 | 0.00 | 0.00 | 0.00 | 0.00 | 0.00 | 0.00 | 1.996 | 0.000 | 0.00 | 11.0 |
| 1.0 | 4.05 | 4.05 | 4.07 | 0.08 | 0.10 | 0.06 | 0.00 | 0.00 | 0.00 | 0.00 | 0.00 | 0.00 | 2.013 | 0.000 | 0.00 | 11.3 |
| 1.2 | 4.09 | 4.10 | 4.11 | 0.08 | 0.11 | 0.06 | 0.00 | 0.00 | 0.00 | 0.00 | 0.00 | 0.00 | 2.025 | 0.000 | 0.00 | 11.5 |
| 1.3 | 4.11 | 4.13 | 4.13 | 0.08 | 0.12 | 0.06 | 0.00 | 0.00 | 0.00 | 0.00 | 0.00 | 0.00 | 2.031 | 0.000 | 0.00 | 11.6 |
| 1.4 | 4.14 | 4.17 | 4.16 | 0.08 | 0.12 | 0.06 | 0.00 | 0.00 | 0.00 | 0.00 | 0.00 | 0.00 | 2.039 | 0.000 | 0.00 | 11.7 |
| 1.5 | 4.18 | 4.21 | 4.19 | 0.08 | 0.13 | 0.05 | 0.00 | 0.00 | 0.00 | 0.00 | 0.00 | 0.00 | 2.048 | 0.000 | 0.00 | 11.8 |
| 1.6 | 4.22 | 4.26 | 4.22 | 0.08 | 0.14 | 0.05 | 0.00 | 0.00 | 0.00 | 0.00 | 0.00 | 0.00 | 2.058 | 0.000 | 0.00 | 12.0 |
| 1.7 | 4.26 | 4.32 | 4.26 | 0.07 | 0.15 | 0.04 | 0.00 | 0.00 | 0.00 | 0.00 | 0.00 | 0.00 | 2.069 | 0.000 | 0.00 | 12.1 |
| 1.8 | 4.32 | 4.39 | 4.31 | 0.06 | 0.17 | 0.04 | 0.00 | 0.00 | 0.00 | 0.00 | 0.00 | 0.00 | 2.083 | 0.000 | 0.00 | 12.3 |
| 1.9 | 4.38 | 4.49 | 4.36 | 0.05 | 0.19 | 0.02 | 0.00 | 0.00 | 0.00 | 0.00 | 0.00 | 0.00 | 2.101 | 0.000 | 0.00 | 12.6 |
| 2.0 | 4.48 | 4.64 | 4.43 | 0.00 | 0.22 | -0.01 | 0.00 | 0.00 | 0.00 | 0.00 | 0.00 | 0.00 | 2.126 | 0.000 | 0.00 | 13.0 |
| 2.1 | 4.63 | 4.90 | 4.53 | -0.09 | 0.28 | -0.07 | 0.00 | 0.00 | 0.00 | 0.00 | 0.00 | 0.00 | 2.165 | 0.000 | 0.00 | 13.5 |
| 2.2 | 4.66 | 4.99 | 4.62 | -0.04 | 0.30 | -0.08 | 0.26 | 0.55 | 0.10 | -0.34 | 0.12 | -0.20 | 2.183 | 0.070 | 1.55 | 13.9 |
| 2.3 | 4.57 | 4.64 | 4.65 | 0.28 | 0.23 | 0.10 | 0.30 | 0.81 | 0.17 | -0.44 | 0.17 | -0.32 | 2.151 | 0.099 | 2.31 | 13.6 |
| 2.4 | 4.60 | 4.43 | 4.70 | 0.50 | 0.22 | 0.28 | 0.18 | 0.50 | 0.23 | -0.23 | 0.11 | -0.22 | 2.141 | 0.070 | 1.71 | 13.3 |
| 2.5 | 4.84 | 4.75 | 4.72 | 0.48 | 0.33 | 0.31 | 0.16 | 0.30 | 0.26 | -0.08 | 0.11 | -0.10 | 2.184 | 0.055 | 1.39 | 13.8 |
| 2.6 | 5.04 | 5.03 | 4.80 | 0.55 | 0.40 | 0.33 | 0.31 | 0.47 | 0.27 | -0.08 | 0.20 | -0.07 | 2.228 | 0.079 | 2.08 | 14.5 |
| 2.7 | 5.33 | 5.44 | 4.98 | 0.79 | 0.55 | 0.52 | 0.37 | 0.51 | 0.29 | 0.10 | 0.25 | 0.03 | 2.293 | 0.085 | 2.34 | 15.3 |
| 2.8 | 5.93 | 6.23 | 5.22 | 0.81 | 0.81 | 0.50 | 1.27 | 1.73 | 0.71 | 0.71 | 0.86 | 0.54 | 2.420 | 0.255 | 7.23 | 17.6 |
| 2.9 | 4.58 | 4.40 | 4.65 | 0.07 | -0.17 | -0.16 | 2.60 | 3.49 | 1.06 | 1.04 | 1.56 | 0.71 | 2.199 | 0.542 | 15.94 | 17.7 |
| 3.0 | 3.28 | 2.60 | 4.45 | -0.42 | -0.97 | -0.52 | 1.25 | 1.67 | 0.46 | 0.49 | 0.67 | 0.24 | 1.879 | 0.301 | 9.14 | 11.9 |
| 3.1 | 3.90 | 3.47 | 4.91 | -0.19 | -0.64 | -0.39 | 0.51 | 0.59 | 0.38 | 0.15 | 0.17 | -0.14 | 2.027 | 0.121 | 3.82 | 11.6 |
| 3.2 | 4.18 | 3.90 | 5.05 | -0.10 | -0.56 | -0.19 | 0.37 | 0.55 | 0.51 | 0.16 | 0.10 | -0.21 | 2.095 | 0.113 | 3.68 | 12.6 |
| 3.3 | 4.54 | 4.19 | 5.34 | -0.07 | -0.53 | -0.22 | 0.30 | 0.56 | 0.71 | 0.17 | -0.14 | -0.29 | 2.169 | 0.120 | 4.02 | 13.7 |
| 3.4 | 4.79 | 4.33 | 5.19 | -0.11 | -0.23 | 0.00 | 0.41 | 0.59 | 1.10 | 0.20 | -0.33 | -0.50 | 2.190 | 0.159 | 5.49 | 14.2 |
| 3.5 | 5.02 | 4.55 | 5.06 | -0.19 | 0.03 | 0.24 | 0.52 | 0.61 | 0.97 | 0.14 | -0.16 | -0.36 | 2.214 | 0.158 | 5.59 | 14.5 |
| 3.6 | 5.21 | 4.69 | 5.31 | -0.22 | 0.02 | 0.25 | 0.74 | 0.78 | 1.08 | 0.03 | -0.01 | -0.29 | 2.259 | 0.192 | 7.00 | 15.2 |
| 3.7 | 5.30 | 4.73 | 5.25 | -0.19 | 0.01 | 0.38 | 1.01 | 0.79 | 1.33 | -0.10 | 0.01 | -0.27 | 2.268 | 0.230 | 8.63 | 15.5 |
| 3.8 | 5.23 | 5.03 | 5.18 | -0.03 | 0.07 | 0.47 | 1.27 | 0.84 | 1.39 | -0.17 | 0.04 | -0.12 | 2.283 | 0.256 | 9.85 | 15.8 |
| 3.9 | 5.19 | 5.30 | 5.25 | 0.04 | 0.12 | 0.43 | 1.40 | 1.22 | 1.53 | -0.11 | 0.19 | 0.08 | 2.310 | 0.300 | 11.86 | 16.3 |
| 4.0 | 5.03 | 5.08 | 5.09 | 0.10 | -0.08 | 0.30 | 1.61 | 1.73 | 1.75 | -0.10 | 0.32 | 0.14 | 2.281 | 0.372 | 15.09 | 16.3 |
| 4.1 | 4.86 | 4.77 | 4.90 | 0.12 | -0.21 | 0.23 | 1.48 | 1.65 | 1.76 | 0.01 | 0.23 | 0.18 | 2.231 | 0.366 | 15.21 | 15.6 |
| 4.2 | 4.99 | 4.88 | 4.75 | -0.02 | -0.30 | 0.08 | 1.39 | 1.56 | 1.64 | 0.04 | 0.12 | 0.15 | 2.234 | 0.343 | 14.58 | 15.5 |
| 4.3 | 5.14 | 5.09 | 4.80 | -0.11 | -0.21 | 0.02 | 1.46 | 1.81 | 1.41 | -0.18 | -0.01 | 0.01 | 2.264 | 0.344 | 15.01 | 15.9 |
| 4.4 | 5.24 | 4.86 | 5.06 | 0.21 | -0.16 | 0.10 | 1.55 | 2.14 | 1.25 | -0.41 | 0.06 | -0.16 | 2.278 | 0.361 | 16.10 | 16.4 |
| 4.5 | 5.45 | 4.73 | 5.45 | 0.53 | -0.21 | 0.30 | 1.67 | 2.08 | 1.28 | -0.11 | 0.06 | -0.11 | 2.312 | 0.363 | 16.57 | 16.8 |
| 4.6 | 5.62 | 4.71 | 5.85 | 0.42 | -0.22 | 0.28 | 2.02 | 2.18 | 1.51 | 0.20 | 0.03 | 0.00 | 2.357 | 0.404 | 18.84 | 17.6 |
| 4.7 | 5.54 | 4.68 | 6.20 | 0.21 | -0.26 | 0.28 | 2.44 | 2.18 | 2.02 | 0.29 | 0.04 | 0.03 | 2.385 | 0.464 | 22.09 | 18.3 |
| 4.8 | 5.29 | 4.81 | 6.19 | 0.05 | -0.32 | 0.25 | 2.62 | 2.29 | 2.64 | 0.17 | -0.03 | 0.08 | 2.389 | 0.526 | 25.61 | 18.7 |
| 4.9 | 5.29 | 4.83 | 6.10 | 0.12 | -0.34 | 0.20 | 2.60 | 2.65 | 3.15 | 0.06 | -0.10 | 0.06 | 2.398 | 0.584 | 29.01 | 19.2 |
| 5.0 | 5.53 | 4.55 | 5.77 | 0.19 | -0.39 | 0.17 | 2.93 | 2.94 | 3.82 | 0.11 | -0.21 | 0.01 | 2.395 | 0.675 | 34.18 | 20.0 |
| 5.1 | 5.33 | 4.19 | 5.07 | 0.16 | -0.37 | 0.26 | 3.66 | 3.04 | 4.17 | 0.22 | -0.45 | -0.13 | 2.337 | 0.775 | 40.06 | 20.2 |
| 5.2 | 4.47 | 3.88 | 4.42 | 0.00 | -0.07 | 0.48 | 3.98 | 2.89 | 4.14 | 0.19 | -0.66 | -0.03 | 2.222 | 0.826 | 43.54 | 19.6 |
| 5.3 | 3.92 | 3.82 | 3.93 | 0.02 | 0.29 | 0.47 | 3.47 | 2.71 | 3.82 | 0.05 | -0.51 | 0.18 | 2.123 | 0.786 | 42.21 | 18.2 |
| 5.4 | 4.00 | 3.79 | 3.80 | 0.10 | 0.33 | 0.35 | 3.21 | 2.63 | 3.44 | 0.02 | -0.22 | 0.24 | 2.099 | 0.737 | 40.34 | 17.3 |
| 5.5 | 3.96 | 3.78 | 3.86 | 0.16 | 0.25 | 0.30 | 3.12 | 2.51 | 3.21 | 0.02 | -0.15 | 0.19 | 2.089 | 0.706 | 39.33 | 16.8 |
| 5.6 | 4.03 | 3.94 | 3.94 | 0.22 | 0.23 | 0.37 | 3.03 | 2.45 | 3.09 | 0.05 | -0.11 | 0.18 | 2.105 | 0.678 | 38.51 | 16.6 |
| 5.7 | 4.12 | 4.04 | 4.13 | 0.25 | 0.27 | 0.41 | 3.04 | 2.56 | 3.02 | 0.10 | -0.13 | 0.34 | 2.133 | 0.674 | 38.93 | 16.9 |
| 5.8 | 4.26 | 4.03 | 4.33 | 0.29 | 0.37 | 0.24 | 3.11 | 2.66 | 3.26 | 0.14 | -0.03 | 0.41 | 2.166 | 0.695 | 40.87 | 17.5 |
| 5.9 | 4.33 | 4.05 | 4.22 | 0.33 | 0.33 | 0.18 | 3.39 | 2.73 | 3.55 | 0.24 | 0.17 | 0.34 | 2.178 | 0.740 | 44.24 | 18.1 |
| 6.0 | 4.21 | 4.07 | 4.02 | 0.31 | 0.15 | 0.17 | 3.60 | 2.78 | 3.60 | 0.37 | 0.23 | 0.34 | 2.166 | 0.767 | 46.65 | 18.3 |
| 6.1 | 4.10 | 4.23 | 4.02 | 0.20 | 0.06 | 0.13 | 3.87 | 2.91 | 3.61 | 0.47 | 0.17 | 0.30 | 2.179 | 0.794 | 49.12 | 18.8 |
| 6.2 | 3.75 | 4.22 | 3.97 | 0.08 | 0.05 | 0.19 | 4.00 | 3.27 | 3.73 | 0.49 | 0.17 | 0.26 | 2.167 | 0.846 | 53.17 | 19.3 |
| 6.3 | 3.57 | 3.96 | 3.96 | 0.01 | -0.07 | 0.25 | 3.90 | 3.49 | 3.81 | 0.47 | 0.16 | 0.35 | 2.142 | 0.872 | 55.66 | 19.4 |
| 6.4 | 3.60 | 3.84 | 3.99 | -0.06 | -0.15 | 0.17 | 3.88 | 3.49 | 4.02 | 0.48 | 0.01 | 0.44 | 2.143 | 0.886 | 57.46 | 19.6 |
| 6.5 | 3.59 | 3.83 | 3.88 | -0.14 | -0.06 | 0.09 | 4.18 | 3.66 | 4.39 | 0.49 | -0.18 | 0.41 | 2.158 | 0.944 | 62.20 | 20.6 |
| 6.6 | 3.28 | 3.66 | 3.48 | -0.28 | 0.16 | 0.14 | 4.46 | 3.95 | 4.68 | 0.52 | -0.18 | 0.40 | 2.127 | 1.026 | 68.63 | 21.5 |
| 6.7 | 2.78 | 3.22 | 3.06 | -0.52 | 0.24 | 0.07 | 4.58 | 4.14 | 4.77 | 0.37 | -0.05 | 0.58 | 2.054 | 1.095 | 74.34 | 22.1 |
| 6.8 | 2.30 | 2.81 | 2.54 | -0.49 | 0.23 | -0.16 | 4.29 | 3.95 | 4.67 | 0.02 | 0.01 | 0.48 | 1.943 | 1.107 | 76.33 | 21.5 |
| 6.9 | 2.23 | 2.70 | 2.31 | -0.29 | 0.29 | -0.12 | 3.97 | 3.72 | 4.36 | -0.05 | 0.08 | 0.36 | 1.885 | 1.066 | 74.58 | 20.4 |
| 7.0 | 2.17 | 2.65 | 2.16 | -0.21 | 0.23 | -0.09 | 3.82 | 3.58 | 4.09 | -0.05 | 0.20 | 0.36 | 1.845 | 1.037 | 73.60 | 19.6 |
| 7.1 | 2.17 | 2.69 | 2.34 | -0.13 | 0.20 | -0.12 | 3.68 | 3.53 | 3.88 | -0.03 | 0.23 | 0.40 | 1.845 | 1.002 | 72.12 | 18.9 |
| 7.2 | 2.19 | 2.63 | 2.33 | -0.14 | 0.10 | -0.25 | 3.65 | 3.54 | 4.05 | 0.02 | 0.34 | 0.39 | 1.847 | 1.015 | 74.05 | 19.2 |
| 7.3 | 2.12 | 2.60 | 2.14 | -0.17 | -0.03 | -0.29 | 3.64 | 3.53 | 4.08 | -0.01 | 0.24 | 0.25 | 1.828 | 1.026 | 75.90 | 19.3 |
| 7.4 | 2.02 | 2.45 | 1.88 | -0.18 | 0.01 | -0.26 | 3.62 | 3.55 | 4.03 | -0.07 | 0.18 | 0.16 | 1.791 | 1.043 | 78.23 | 19.4 |
| 7.5 | 1.89 | 2.47 | 1.66 | -0.13 | 0.03 | -0.20 | 3.52 | 3.29 | 3.72 | -0.18 | 0.15 | 0.09 | 1.739 | 1.009 | 76.71 | 18.5 |
| 7.6 | 1.85 | 2.69 | 1.81 | 0.01 | 0.07 | -0.10 | 3.34 | 3.43 | 3.37 | -0.26 | 0.20 | 0.04 | 1.747 | 0.968 | 74.55 | 17.7 |
| 7.7 | 1.93 | 2.59 | 2.15 | 0.20 | 0.02 | 0.04 | 3.22 | 3.58 | 3.35 | -0.24 | 0.24 | 0.10 | 1.771 | 0.956 | 74.60 | 17.6 |
| 7.8 | 1.96 | 2.49 | 2.27 | 0.39 | 0.00 | 0.04 | 3.18 | 3.57 | 3.64 | -0.16 | 0.21 | 0.25 | 1.784 | 0.971 | 76.74 | 18.0 |
| 7.9 | 2.10 | 2.64 | 2.11 | 0.60 | 0.10 | 0.01 | 3.09 | 3.57 | 3.86 | 0.10 | 0.23 | 0.31 | 1.798 | 0.975 | 78.06 | 18.2 |
| 8.0 | 2.34 | 2.74 | 1.91 | 0.60 | 0.08 | -0.02 | 3.21 | 4.00 | 3.88 | 0.57 | 0.42 | 0.44 | 1.830 | 1.010 | 81.89 | 18.8 |
| 8.1 | 2.29 | 2.24 | 1.75 | 0.08 | -0.12 | -0.28 | 3.66 | 4.41 | 3.92 | 0.99 | 0.55 | 0.57 | 1.817 | 1.100 | 90.33 | 20.2 |
| 8.2 | 1.87 | 1.76 | 1.53 | -0.46 | -0.36 | -0.53 | 3.67 | 4.20 | 3.82 | 0.70 | 0.44 | 0.36 | 1.729 | 1.127 | 93.63 | 20.9 |
| 8.3 | 1.87 | 1.60 | 1.47 | -0.55 | -0.39 | -0.50 | 3.50 | 4.02 | 3.70 | 0.38 | 0.27 | 0.15 | 1.693 | 1.104 | 92.89 | 20.5 |
| 8.4 | 1.85 | 1.51 | 1.36 | -0.55 | -0.41 | -0.48 | 3.64 | 3.83 | 3.59 | 0.14 | 0.23 | 0.09 | 1.670 | 1.103 | 93.91 | 20.5 |
| 8.5 | 1.62 | 1.60 | 1.42 | -0.39 | -0.46 | -0.52 | 3.63 | 3.74 | 3.35 | 0.00 | 0.13 | -0.04 | 1.650 | 1.083 | 93.34 | 20.0 |
| 8.6 | 1.60 | 1.57 | 1.68 | -0.40 | -0.44 | -0.42 | 3.52 | 3.90 | 3.37 | 0.06 | 0.04 | -0.23 | 1.668 | 1.078 | 93.96 | 19.8 |
| 8.7 | 1.61 | 1.36 | 1.77 | -0.49 | -0.46 | -0.23 | 3.58 | 3.92 | 3.58 | -0.15 | -0.03 | -0.25 | 1.674 | 1.105 | 97.40 | 20.4 |
| 8.8 | 1.41 | 1.20 | 1.73 | -0.25 | -0.45 | -0.17 | 3.75 | 3.98 | 3.79 | -0.36 | -0.16 | -0.20 | 1.666 | 1.153 | 102.81 | 21.2 |
| 8.9 | 1.11 | 0.87 | 1.62 | -0.04 | -0.37 | -0.11 | 3.54 | 3.79 | 4.07 | -0.21 | -0.28 | -0.18 | 1.611 | 1.180 | 106.44 | 21.7 |
| 9.0 | 1.21 | 0.97 | 1.24 | -0.09 | -0.23 | -0.13 | 3.30 | 3.58 | 4.31 | -0.16 | -0.31 | -0.19 | 1.587 | 1.175 | 107.14 | 21.3 |
| 9.1 | 1.34 | 0.90 | 0.82 | -0.01 | -0.15 | -0.02 | 3.41 | 3.70 | 4.23 | -0.22 | -0.30 | -0.25 | 1.571 | 1.203 | 110.95 | 21.9 |
| 9.2 | 1.18 | 0.68 | 0.55 | 0.11 | -0.07 | 0.05 | 3.48 | 3.62 | 4.02 | -0.18 | -0.30 | -0.18 | 1.516 | 1.221 | 113.89 | 22.4 |
| 9.3 | 1.19 | 0.61 | 0.47 | 0.14 | 0.02 | 0.09 | 3.47 | 3.49 | 3.95 | -0.03 | -0.29 | -0.13 | 1.495 | 1.216 | 114.63 | 22.4 |
| 9.4 | 1.05 | 0.47 | 0.10 | 0.09 | 0.11 | 0.09 | 3.63 | 3.41 | 3.80 | 0.00 | -0.19 | -0.08 | 1.447 | 1.247 | 118.82 | 23.4 |
| 9.5 | 0.77 | 0.42 | 0.01 | 0.07 | 0.10 | 0.11 | 3.54 | 3.21 | 3.42 | 0.06 | -0.12 | -0.07 | 1.381 | 1.228 | 118.20 | 23.2 |
| 9.6 | 0.77 | 0.48 | 0.12 | 0.01 | 0.11 | 0.19 | 3.38 | 3.11 | 3.14 | -0.01 | -0.08 | -0.04 | 1.359 | 1.180 | 114.85 | 22.0 |
| 9.7 | 0.72 | 0.49 | 0.27 | 0.14 | 0.14 | 0.22 | 3.44 | 3.13 | 3.17 | -0.02 | -0.02 | 0.12 | 1.374 | 1.182 | 116.20 | 22.0 |
| 9.8 | 0.55 | 0.38 | 0.12 | 0.12 | 0.07 | 0.08 | 3.43 | 3.14 | 3.23 | 0.12 | 0.12 | 0.24 | 1.348 | 1.211 | 120.26 | 22.8 |
| 9.9 | 0.48 | 0.26 | 0.00 | 0.09 | -0.08 | -0.04 | 3.32 | 3.06 | 3.03 | 0.07 | 0.05 | 0.18 | 1.302 | 1.204 | 120.85 | 22.9 |
| 10.0 | 0.35 | 0.15 | 0.08 | 0.20 | -0.04 | -0.05 | 3.44 | 2.97 | 2.96 | 0.20 | -0.03 | 0.15 | 1.289 | 1.211 | 122.77 | 23.2 |
| 10.1 | -0.04 | 0.09 | -0.05 | 0.01 | 0.00 | -0.11 | 3.23 | 2.78 | 3.00 | 0.35 | -0.02 | 0.13 | 1.225 | 1.226 | 125.53 | 24.0 |
| 10.2 | 0.02 | 0.14 | -0.23 | -0.11 | 0.01 | -0.13 | 2.83 | 2.64 | 2.85 | 0.24 | 0.03 | 0.05 | 1.172 | 1.184 | 122.37 | 23.3 |
| 10.3 | 0.19 | 0.19 | -0.32 | -0.10 | -0.04 | -0.08 | 2.83 | 2.60 | 2.56 | 0.22 | 0.05 | 0.02 | 1.159 | 1.151 | 120.13 | 22.7 |
| 10.4 | 0.09 | 0.22 | -0.13 | -0.13 | -0.03 | -0.07 | 2.90 | 2.63 | 2.35 | 0.21 | 0.02 | 0.01 | 1.159 | 1.133 | 119.41 | 22.1 |
| 10.5 | -0.10 | 0.06 | -0.05 | -0.16 | -0.05 | -0.04 | 2.79 | 2.71 | 2.41 | 0.22 | 0.07 | -0.03 | 1.142 | 1.155 | 122.95 | 22.8 |
| 10.6 | -0.11 | -0.13 | -0.14 | -0.21 | -0.12 | 0.02 | 2.62 | 2.54 | 2.35 | 0.20 | 0.04 | -0.02 | 1.091 | 1.147 | 123.25 | 23.2 |
| 10.7 | -0.24 | -0.18 | -0.14 | -0.29 | -0.10 | 0.05 | 2.56 | 2.37 | 2.21 | 0.18 | -0.01 | 0.01 | 1.048 | 1.134 | 123.03 | 23.5 |
| 10.8 | -0.27 | -0.20 | -0.05 | -0.33 | -0.08 | 0.08 | 2.21 | 2.14 | 2.13 | 0.03 | -0.01 | 0.07 | 0.998 | 1.082 | 118.47 | 22.9 |
| 10.9 | -0.05 | -0.07 | -0.03 | -0.23 | -0.07 | 0.02 | 2.10 | 1.99 | 2.16 | -0.02 | 0.03 | 0.14 | 1.008 | 1.033 | 114.13 | 21.0 |
| 11.0 | -0.04 | 0.01 | -0.11 | -0.23 | -0.18 | -0.03 | 2.13 | 1.93 | 2.14 | 0.02 | 0.01 | 0.11 | 1.005 | 1.028 | 114.56 | 20.9 |
| 11.1 | -0.01 | 0.08 | -0.17 | -0.28 | -0.14 | -0.05 | 2.03 | 1.90 | 2.00 | -0.02 | -0.09 | 0.11 | 0.986 | 1.002 | 112.68 | 20.5 |
| 11.2 | 0.00 | 0.15 | -0.10 | -0.28 | -0.12 | -0.05 | 2.04 | 1.90 | 1.91 | -0.11 | -0.08 | 0.07 | 0.992 | 0.983 | 111.61 | 20.0 |
| 11.3 | -0.07 | 0.17 | -0.12 | -0.21 | -0.11 | -0.01 | 1.92 | 1.97 | 1.88 | -0.21 | -0.10 | 0.07 | 0.979 | 0.982 | 112.48 | 20.2 |
| 11.4 | -0.01 | 0.00 | -0.12 | -0.06 | -0.07 | -0.02 | 1.81 | 2.03 | 1.79 | -0.23 | -0.14 | 0.13 | 0.958 | 0.980 | 113.25 | 20.3 |
| 11.5 | 0.07 | -0.16 | -0.11 | 0.01 | -0.03 | -0.09 | 1.71 | 1.82 | 1.69 | -0.09 | -0.10 | 0.15 | 0.914 | 0.952 | 110.92 | 20.0 |
| 11.6 | 0.19 | -0.10 | -0.07 | -0.07 | -0.06 | -0.14 | 1.72 | 1.62 | 1.62 | -0.05 | -0.10 | 0.09 | 0.911 | 0.908 | 106.77 | 18.8 |
| 11.7 | 0.19 | -0.02 | -0.06 | -0.06 | -0.03 | -0.11 | 1.81 | 1.50 | 1.56 | -0.09 | -0.13 | 0.04 | 0.911 | 0.890 | 105.54 | 18.3 |
| 11.8 | 0.09 | 0.06 | -0.03 | -0.03 | 0.01 | -0.09 | 1.77 | 1.44 | 1.48 | -0.08 | -0.11 | 0.05 | 0.895 | 0.874 | 104.55 | 17.9 |
| 11.9 | 0.09 | 0.15 | 0.02 | -0.01 | 0.01 | -0.09 | 1.66 | 1.36 | 1.41 | -0.06 | -0.09 | 0.05 | 0.885 | 0.834 | 100.62 | 16.7 |
| 12.0 | 0.10 | 0.23 | 0.06 | -0.03 | 0.02 | -0.08 | 1.62 | 1.42 | 1.36 | -0.04 | -0.07 | 0.04 | 0.896 | 0.818 | 99.51 | 16.0 |
| 12.1 | 0.10 | 0.19 | 0.12 | -0.03 | 0.01 | -0.09 | 1.53 | 1.37 | 1.28 | -0.06 | -0.06 | 0.05 | 0.877 | 0.795 | 97.54 | 15.6 |
| 12.5 | 0.25 | 0.39 | 0.36 | -0.04 | 0.04 | -0.09 | 1.37 | 1.22 | 1.22 | 0.04 | -0.01 | 0.02 | 0.908 | 0.700 | 88.71 | 12.1 |
| 13.0 | 0.40 | 0.45 | 0.49 | -0.11 | -0.01 | -0.05 | 1.34 | 1.21 | 1.14 | 0.00 | -0.03 | -0.03 | 0.936 | 0.655 | 86.37 | 10.4 |
| 13.5 | 0.37 | 0.55 | 0.56 | 0.00 | 0.02 | -0.05 | 1.31 | 1.23 | 1.18 | -0.03 | -0.02 | 0.00 | 0.956 | 0.648 | 88.60 | 10.0 |
| 14.0 | 0.44 | 0.60 | 0.64 | -0.04 | 0.04 | -0.02 | 1.14 | 1.22 | 1.13 | -0.05 | -0.04 | -0.01 | 0.962 | 0.605 | 85.88 | 8.8 |
| 14.5 | 0.50 | 0.61 | 0.65 | 0.02 | 0.01 | -0.02 | 1.21 | 1.15 | 1.10 | -0.05 | -0.05 | 0.01 | 0.969 | 0.595 | 87.49 | 8.4 |
| 15.0 | 0.54 | 0.65 | 0.65 | -0.01 | -0.01 | 0.01 | 1.08 | 1.15 | 1.13 | -0.05 | -0.02 | 0.01 | 0.971 | 0.575 | 87.40 | 7.9 |
| 15.5 | 0.58 | 0.62 | 0.66 | -0.03 | 0.00 | 0.00 | 1.08 | 1.11 | 1.13 | -0.03 | 0.00 | 0.03 | 0.972 | 0.570 | 89.58 | 7.7 |
| 16.0 | 0.61 | 0.63 | 0.66 | -0.01 | 0.01 | -0.04 | 1.05 | 1.08 | 1.17 | -0.04 | -0.01 | 0.08 | 0.976 | 0.565 | 91.54 | 7.6 |
| 16.5 | 0.60 | 0.67 | 0.58 | 0.05 | 0.02 | -0.03 | 1.00 | 1.11 | 1.15 | -0.02 | -0.04 | 0.04 | 0.965 | 0.562 | 94.01 | 7.6 |
| 17.0 | 0.62 | 0.62 | 0.64 | -0.01 | 0.03 | -0.05 | 1.06 | 1.15 | 1.12 | 0.02 | -0.01 | 0.06 | 0.975 | 0.569 | 98.06 | 7.7 |
| 17.5 | 0.61 | 0.57 | 0.60 | 0.00 | 0.03 | -0.09 | 1.06 | 1.08 | 1.11 | 0.00 | -0.03 | 0.01 | 0.956 | 0.567 | 100.59 | 7.9 |
| 18.0 | 0.54 | 0.51 | 0.56 | -0.02 | 0.02 | -0.09 | 1.04 | 1.08 | 1.07 | -0.01 | 0.03 | 0.00 | 0.930 | 0.571 | 104.25 | 8.2 |
| 18.5 | 0.54 | 0.54 | 0.53 | 0.00 | 0.01 | -0.06 | 1.00 | 0.97 | 1.05 | -0.03 | 0.03 | -0.03 | 0.917 | 0.549 | 103.02 | 7.8 |
| 19.0 | 0.49 | 0.56 | 0.50 | -0.02 | 0.00 | -0.04 | 0.97 | 0.95 | 1.01 | 0.01 | 0.03 | -0.04 | 0.901 | 0.542 | 104.46 | 7.8 |
| 19.5 | 0.50 | 0.56 | 0.48 | -0.02 | 0.01 | -0.03 | 0.93 | 0.96 | 0.99 | -0.02 | 0.00 | 0.00 | 0.894 | 0.537 | 106.10 | 7.7 |
| 20.0 | 0.52 | 0.52 | 0.49 | 0.00 | 0.00 | -0.04 | 0.88 | 0.92 | 0.93 | -0.03 | 0.01 | -0.01 | 0.881 | 0.516 | 104.58 | 7.4 |
| 20.5 | 0.53 | 0.50 | 0.45 | 0.02 | 0.02 | -0.04 | 0.90 | 0.90 | 0.93 | 0.00 | 0.00 | -0.02 | 0.874 | 0.521 | 108.26 | 7.6 |
| 21.0 | 0.54 | 0.51 | 0.48 | 0.02 | -0.01 | 0.00 | 0.86 | 0.87 | 0.84 | -0.01 | 0.02 | -0.01 | 0.867 | 0.493 | 105.04 | 7.0 |
| 21.5 | 0.54 | 0.65 | 0.56 | -0.04 | -0.01 | -0.05 | 0.96 | 0.94 | 0.96 | 0.00 | -0.03 | -0.04 | 0.923 | 0.517 | 112.71 | 7.0 |
| 22.0 | 0.38 | 0.31 | 0.24 | 0.10 | 0.05 | 0.03 | 0.96 | 0.94 | 0.97 | 0.00 | -0.01 | -0.04 | 0.810 | 0.590 | 131.59 | 10.8 |
| 22.5 | 0.31 | 0.36 | 0.26 | -0.01 | 0.01 | 0.00 | 0.85 | 0.82 | 0.79 | 0.02 | 0.03 | 0.01 | 0.770 | 0.533 | 121.48 | 9.9 |
| 23.0 | 0.30 | 0.31 | 0.31 | -0.01 | -0.02 | -0.02 | 0.82 | 0.84 | 0.75 | 0.03 | 0.01 | -0.03 | 0.764 | 0.525 | 122.41 | 9.8 |
| 23.5 | 0.24 | 0.28 | 0.25 | -0.01 | -0.02 | 0.00 | 0.77 | 0.73 | 0.72 | -0.02 | 0.01 | -0.01 | 0.723 | 0.513 | 122.25 | 10.5 |
| 24.0 | 0.24 | 0.27 | 0.27 | 0.01 | 0.00 | -0.01 | 0.64 | 0.68 | 0.64 | 0.00 | -0.02 | -0.03 | 0.694 | 0.470 | 114.31 | 10.2 |
| 24.5 | 0.27 | 0.28 | 0.28 | 0.00 | 0.01 | 0.02 | 0.59 | 0.60 | 0.58 | 0.01 | 0.00 | -0.02 | 0.681 | 0.433 | 107.45 | 9.6 |
| 25.0 | 0.27 | 0.31 | 0.27 | 0.00 | 0.01 | 0.01 | 0.55 | 0.55 | 0.56 | -0.02 | -0.01 | 0.00 | 0.672 | 0.412 | 104.28 | 9.4 |

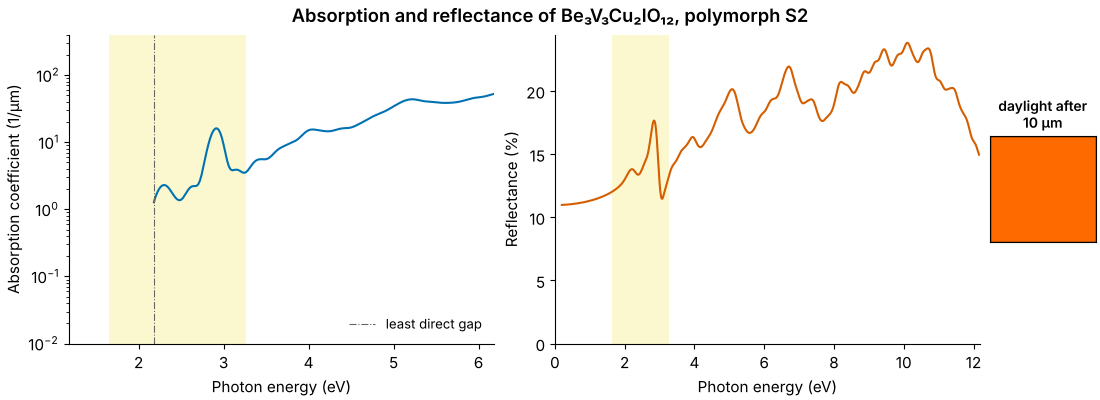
The absorption coefficient of the mean permittivity (left), and the reflectance face on as a mean over polarisations, smoothed by 0.05 eV (middle), moved up by 0.72 eV to HSE06's gap. Yellow marks the visible range. The square is the colour of daylight after 10 µm of the crystal, with no loss to reflection.

Daylight that has passed 10 µm of the crystal has the CIELAB coordinates L* 69, a* 65, b* 117, which is orange. With no shift it has L* 0, a* 0, b* 0, which is black. Daylight and the eye are the CIE's standards, D65 and the observer of 1931.

These are the most prominent peaks of the mean ε₂ between bands below 12 eV, after smoothing by 0.1 eV. The shares are those of the transitions within 0.25 eV of each, by the shells on which they start and end.

| Energy (eV) | ε₂ | Largest shares |
| --- | --- | --- |
| 2.90 | 1.57 | I p → Cu d 30% and O p → Cu d 20% |
| 5.16 | 3.53 | O p → V d 51% and O p → O p 14% |
| 6.68 | 4.36 | O p → V d 44%, O p → O p 15% and Cu d → V d 11% |
| 8.14 | 3.87 | O p → V d 26%, Cu d → V d 14% and O p → O p 12% |

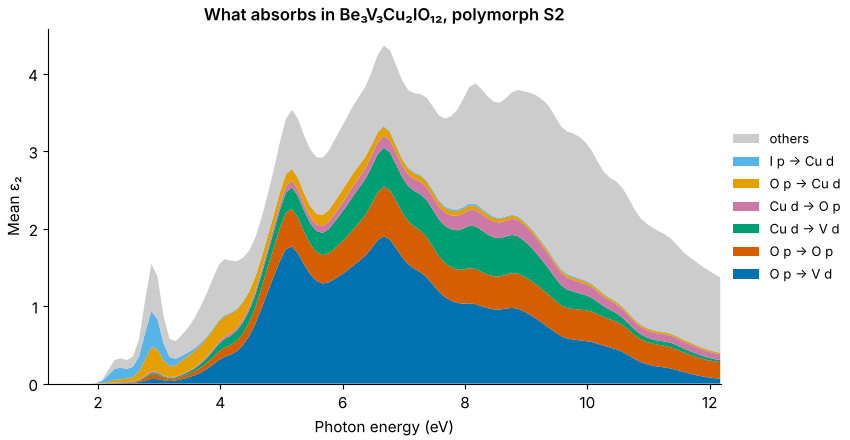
The mean ε₂, moved up by 0.72 eV to HSE06's gap, smoothed by 0.1 eV and split by the shells on which its transitions start and end. The shares are those at the coarser mesh's points, by the states' weights in the atoms' spheres.

#### Energy loss and films

A fast electron loses energy in proportion to −Im(1/ε), which peaks at a plasmon, where ε₁ passes through zero. A peak at which ε₁ stays far from zero comes from transitions between bands, and the main plasmon can lie above the range shown. Local fields, which are left out, move such peaks, and transitions above 30 eV count here only by their static part. The curve is highest near the end of its range, and isn't reliable there, since local fields can damp such a rise strongly and the calculated bands are running out.

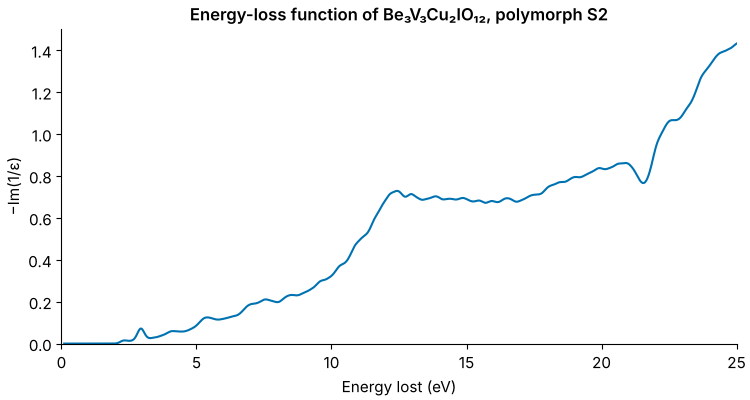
The loss function of the mean permittivity, as fast electrons would see it at small angles, moved up by 0.72 eV to HSE06's gap, smoothed by 0.1 eV.

A free-standing film of thickness d passes the share |(1 − r²) e^(iδ) / (1 − r² e^(2iδ))|² of the light, with r = (√ε − 1)/(√ε + 1) and δ = 2π √ε d/λ. The table gives it in %, for the mean permittivity.

| Wavelength (nm) | 50 nm | 200 nm | 1000 nm |
| --- | --- | --- | --- |
| 193 | 4.1 | 0.0 | 0.0 |
| 248 | 13.4 | 0.1 | 0.0 |
| 355 | 48.8 | 22.0 | 0.3 |
| 405 | 54.5 | 36.5 | 1.0 |
| 486 | 53.1 | 57.6 | 14.2 |
| 589 | 62.2 | 58.1 | 62.8 |
| 656 | 68.1 | 71.9 | 62.8 |
| 1064 | 84.4 | 78.6 | 83.4 |
| 1550 | 91.9 | 63.9 | 65.5 |
| 2500 | 96.7 | 71.6 | 66.3 |

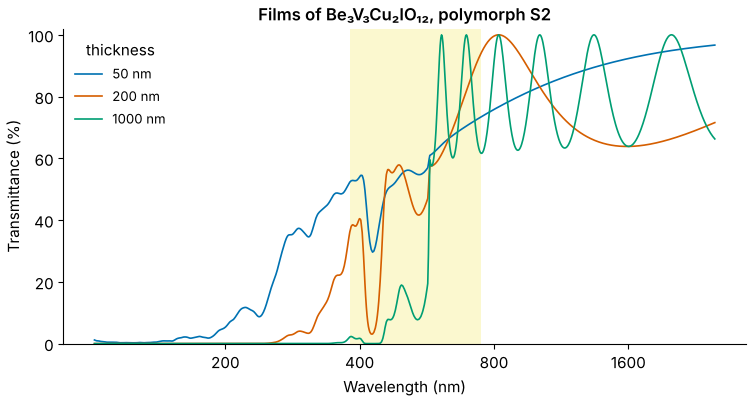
The transmittance of free-standing films of fine grains, with their interference fringes, moved up by 0.72 eV to HSE06's gap. Yellow marks the visible range.

#### Refractive index

Under the gap the principal indices are the roots of the tensor's eigenvalues, and the birefringence is the greatest less the least. The lattice's part, which lowers the index in the infrared, is left out.

| Wavelength (nm) | Least | Middle | Greatest | Mean | Birefringence |
| --- | --- | --- | --- | --- | --- |
| 656 | 2.045 | 2.110 | 2.140 | 2.098 | 0.095 |
| 1064 | 1.993 | 2.009 | 2.064 | 2.022 | 0.071 |
| 1550 | 1.979 | 1.990 | 2.045 | 2.005 | 0.067 |
| 2500 | 1.971 | 1.981 | 2.036 | 1.996 | 0.065 |
| 5000 | 1.967 | 1.977 | 2.031 | 1.992 | 0.064 |

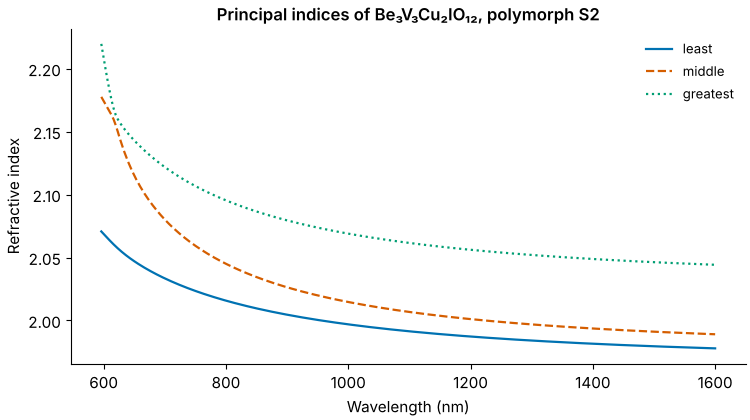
The three principal refractive indices where the crystal doesn't absorb by direct transitions, moved up by 0.72 eV to HSE06's gap. The lattice's part is left out.

Up to 1.63 eV the mean permittivity fits Sellmeier's form n² = 2.9669 + 0.9960 λ²/(λ² − 0.12809), with λ in µm, and misses by 2.8e-04 as a root mean square. From it come the group index, n − λ dn/dλ, and the dispersion of the group velocity, λ³/(2πc²) d²n/dλ². The lattice's part, which turns the dispersion negative in the infrared, is left out.

| Wavelength (nm) | Index | Group index | Dispersion (fs²/mm) |
| --- | --- | --- | --- |
| 1064 | 2.022 | 2.093 | 464 |
| 1550 | 2.005 | 2.034 | 260 |
| 2500 | 1.996 | 2.007 | 145 |

#### As a solar absorber

A film of thickness d with a mirror behind it absorbs the share 1 − exp(−2αd) of each energy in the standard spectrum AM1.5G (ASTM G173, 1000 W/m²), which gives its short-circuit current J. Its dark current is taken as the emission of a perfect absorber with its gap of 2.1605 eV, without spin–orbit coupling, at 300 K: J₀ = 2πq (kT)³ (x² + 2x + 2) exp(−x)/(h³c²) = 9.93e-31 mA/cm², with q the electron's charge and x the gap over kT. So a weak edge lowers the current, and isn't allowed to raise the open-circuit voltage, V = kT ln(J/J₀ + 1)/q. The efficiency is the greatest power on the diode's curve, J × V × the fill factor, over the sunlight's. All the sunlight above the gap would give 11.3 mA/cm² and 19.4%, which is Shockley and Queisser's limit. Defects, reflection and transport are left out.

| Thickness (nm) | J (mA/cm²) | Share of the light above the gap (%) | V (V) | Fill factor | Efficiency (%) |
| --- | --- | --- | --- | --- | --- |
| 50 | 3.13 | 28 | 1.816 | 0.926 | 5.3 |
| 100 | 4.98 | 44 | 1.827 | 0.926 | 8.4 |
| 200 | 7.17 | 63 | 1.837 | 0.927 | 12.2 |
| 500 | 9.79 | 86 | 1.845 | 0.927 | 16.7 |
| 1000 | 10.77 | 95 | 1.847 | 0.927 | 18.4 |
| 2000 | 10.97 | 97 | 1.848 | 0.927 | 18.8 |
| 5000 | 10.97 | 97 | 1.848 | 0.927 | 18.8 |

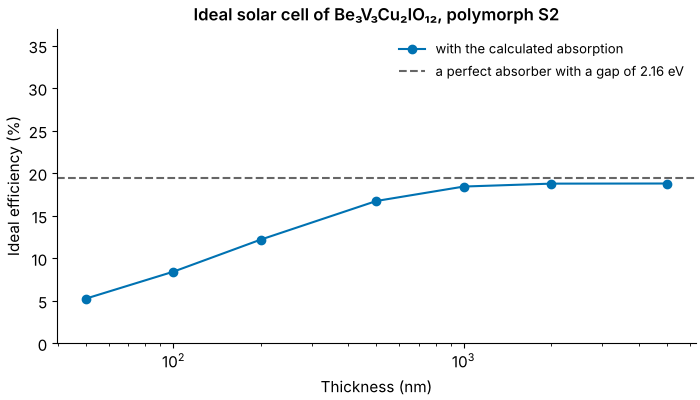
An ideal solar cell's efficiency against the film's thickness, with two passes of the light and a perfect absorber's dark current.

#### Error bars

Each value was found again from the coarser mesh's spectrum, and with the gap raised by its own error bar. Its error bar is the root of the sum of the two changes' squares. That covers the sampling of the Brillouin zone alone. The last column has each value with r²SCAN+rVV10+U's own gap, and so shows how much it hangs on the functional. Neither covers excitons, local fields or the lattice's motion.

|  | Finer mesh | Coarser mesh | Gap raised by its error bar | ± | Shifted by 0.95 eV | With no shift |
| --- | --- | --- | --- | --- | --- | --- |
| Mean electronic permittivity after the shift | 3.963 | 3.976 | 3.959 | 0.014 | 3.867 | 4.334 |
| Least principal permittivity | 3.865 | 3.868 | 3.861 | 0.004 | 3.774 | 4.204 |
| Greatest principal permittivity | 4.121 | 4.142 | 4.117 | 0.022 | 4.018 | 4.522 |
| Mean index at 1064 nm | 2.0221 | 2.0256 | 2.0210 | 0.0037 | 1.9933 | 2.1496 |
| Birefringence at 1064 nm without local fields | 0.0708 | 0.0736 | 0.0706 | 0.0028 | 0.0662 | 0.0993 |
| Energy at which absorption first reaches 1 per µm (eV) | 2.180 | 2.180 | 2.194 | 0.014 | 2.412 | 1.475 |
| Absorption 0.5 eV above the least direct gap (1/µm) | 2.23 | 2.51 | 2.26 | 0.28 | 2.45 | 1.60 |
| Absorption 1 eV above the least direct gap (1/µm) | 3.82 | 3.71 | 3.82 | 0.11 | 4.10 | 2.90 |
| Ideal solar efficiency of a 500 nm film (%) | 16.74 | 16.59 | 16.56 | 0.23 | 12.78 | 26.93 |
| Ideal solar efficiency of a 2 µm film (%) | 18.78 | 18.77 | 18.61 | 0.17 | 14.24 | 31.93 |
| Solar limit of a perfect absorber with the same gap (%) | 19.41 | 19.41 | 19.23 | 0.18 | 14.75 | 32.90 |
| Reflectance at 589 nm (%) | 13.56 | 13.65 | 13.50 | 0.11 | 12.35 | 18.49 |

The error bar of HSE06's gaps is the 0.0085 eV between its two meshes, and covers the mesh alone.

#### Limits

The shift rests on HSE06. Another hybrid can give another gap, which the error bars don't cover.

Local fields differ between the axes, so they can change the birefringence by far more than its error bar here. A self-consistent response to a field includes them, and this spectrum doesn't.

Gaussians at a few k-points give the absorption just above the edge as separate bumps, and what they spill under the least direct gap is cut from ε₂ but kept in ε₁. So the onset and any thin film's efficiency are rough.

Transitions within an open shell (d–d or f–f), which are weak but can set a crystal's colour, aren't described by independent electrons. Nor are the multiplets and the pull of a hole left in such a shell, so an edge that starts on one is rough.



Further known sources of error: the limited number of empty bands.

## Carrier masses of Be3V3Cu2IO12 (S2)

The bands are VASP's, in r²SCAN, with a Hubbard U where the polymorph has one.

The values are those of state S2, which stands for the polymorph.

### The bands

The cell, in Å, is the one relaxed in r²SCAN+rVV10, with 42 atoms. Tensors below are in its Cartesian frame, directions in square brackets are the nearest short multiples of its vectors, within 8°, and k-points are fractions of its reciprocal vectors.

```
    8.0841     0.0108    -0.0030
    0.2275     8.1822     0.0197
    0.0904     0.2847     9.1596
```

The density was found in r²SCAN+U without spin–orbit coupling, in VASP, with plane waves to 500 eV on a 3×3×3 mesh. rVV10, which serves the forces, is left out. U − J is 3.4 eV on Cu d, as fixed by matching HSE06's moment in this compound. The moments were started parallel, as in the lowest of the calculated orders that fit this cell, and the cell ended with 4.0 μB. That state is kept at every temperature. That parts the two spins' edges by 66 meV for holes and 901 meV for electrons. Once heat disorders the moments both spins would count alike, which can double a band's effective density of states and add up to (k/e) ln 2 to the size of its Seebeck coefficient.

VASP printed these iterations, with the energy, its change and the residuals:

```
       N       E                     dE             d eps       ncg     rms          rms(c)
DAV:   1     0.879379254913E+04    0.87938E+04   -0.13959E+05 12710   0.199E+03
DAV:   2     0.180646195798E+04   -0.69873E+04   -0.65960E+04 15230   0.104E+03
DAV:   3    -0.115133176428E+03   -0.19216E+04   -0.17614E+04 20790   0.691E+02
DAV:   4    -0.588698492211E+03   -0.47357E+03   -0.44406E+03 21650   0.453E+02
DAV:   5    -0.654507452833E+03   -0.65809E+02   -0.64744E+02 21840   0.190E+02
DAV:   6    -0.661521309271E+03   -0.70139E+01   -0.69321E+01 22020   0.484E+01    0.682E+01
DAV:   7    -0.457561277430E+03    0.20396E+03   -0.12203E+02 20830   0.145E+02    0.381E+01
DAV:   8    -0.455266453962E+03    0.22948E+01   -0.13646E+02 21870   0.105E+02    0.417E+01
DAV:   9    -0.446737843650E+03    0.85286E+01   -0.26358E+01 21520   0.674E+01    0.288E+01
DAV:  10    -0.446542544253E+03    0.19530E+00   -0.27114E+00 21390   0.966E+00    0.273E+01
DAV:  11    -0.451598345074E+03   -0.50558E+01   -0.72266E+00 21600   0.361E+01    0.261E+01
DAV:  12    -0.446964086062E+03    0.46343E+01   -0.34400E+00 21680   0.410E+01    0.112E+01
DAV:  13    -0.446741836282E+03    0.22225E+00   -0.11315E+00 19810   0.851E+00    0.892E+00
DAV:  14    -0.446618492322E+03    0.12334E+00   -0.40104E-01 21270   0.636E+00    0.740E+00
DAV:  15    -0.446578619531E+03    0.39873E-01   -0.83440E-02 21820   0.290E+00    0.584E+00
DAV:  16    -0.446585763453E+03   -0.71439E-02   -0.20906E-02 21850   0.150E+00    0.543E+00
DAV:  17    -0.446472912999E+03    0.11285E+00   -0.11468E-01 20910   0.313E+00    0.361E+00
DAV:  18    -0.446425645881E+03    0.47267E-01   -0.80445E-02 21130   0.263E+00    0.192E+00
DAV:  19    -0.446411625686E+03    0.14020E-01   -0.28727E-02 21740   0.144E+00    0.989E-01
DAV:  20    -0.446409505550E+03    0.21201E-02   -0.75533E-03 22050   0.823E-01    0.598E-01
DAV:  21    -0.446408592415E+03    0.91313E-03   -0.62207E-03 20860   0.705E-01    0.169E-01
DAV:  22    -0.446408469505E+03    0.12291E-03   -0.96227E-04 16510   0.437E-01    0.446E-02
DAV:  23    -0.446408489942E+03   -0.20437E-04   -0.21669E-04 10390   0.200E-01    0.292E-02
DAV:  24    -0.446408509620E+03   -0.19678E-04   -0.67534E-05  8070   0.153E-01    0.126E-02
DAV:  25    -0.446408542925E+03   -0.33305E-04   -0.68065E-05  7790   0.133E-01    0.284E-02
DAV:  26    -0.446408546284E+03   -0.33591E-05   -0.51875E-05  7170   0.109E-01
   1 F= -.44640855E+03 E0= -.44640855E+03  d E =-.264757E-14  mag=     4.0000
```

Transport needs the bands' slopes within a few kT of each edge, which a uniform mesh smooths over where a valley is narrow. So the levels were found on a 6×6×6 mesh. No band bends sharply enough near an edge to need a finer spacing there. The mesh has 112 distinct k-points. 17 valence and 8 conduction levels come within 1.2 eV of the edges, and BoltzTraP2 fitted each by a Fourier series that reaches 101 Å in real space. The density, the levels and the fit took 15027 s on 60 CPUs (Intel Xeon).

These are the levels in eV that VASP returned at those k-points, beginning with the nearest to either edge. V1 is the highest valence level and C1 the lowest conduction level.

| k | V3 | V2 | V1 | C1 | C2 | C3 |
| --- | --- | --- | --- | --- | --- | --- |
| (0.5, 0, 0) | 1.2836 | 1.4393 | 1.5052 | 2.9755 | 3.1653 | 3.2568 |
| (0.5, 0.5, 0.5) | 1.3560 | 1.3661 | 1.4742 | 2.9200 | 3.1614 | 3.1928 |
| (0.5, 0, 0.167) | 1.2856 | 1.4363 | 1.5045 | 2.9719 | 3.1680 | 3.2489 |
| (0.5, 0.5, 0.333) | 1.3622 | 1.3633 | 1.4760 | 2.9209 | 3.1531 | 3.2056 |
| (0.5, 0, 0.333) | 1.2893 | 1.4301 | 1.5033 | 2.9650 | 3.1768 | 3.2302 |
| (0.333, 0.5, 0.333) | 1.3589 | 1.3775 | 1.4685 | 2.9220 | 3.1496 | 3.2177 |
| (0.5, 0, 0.5) | 1.2908 | 1.4269 | 1.5028 | 2.9617 | 3.1853 | 3.2171 |
| (0.5, 0.5, 0.167) | 1.3547 | 1.3753 | 1.4791 | 2.9229 | 3.1432 | 3.2240 |
| (0.333, 0.5, 0.5) | 1.3581 | 1.3768 | 1.4685 | 2.9234 | 3.1593 | 3.2037 |
| (0.5, 0.167, 0.167) | 1.3007 | 1.4269 | 1.5014 | 2.9574 | 3.1601 | 3.2442 |
| (0.5, 0.5, 0) | 1.3512 | 1.3804 | 1.4804 | 2.9240 | 3.1394 | 3.2319 |
| (0.5, 0.167, 0) | 1.2999 | 1.4283 | 1.5005 | 2.9603 | 3.1604 | 3.2500 |
| (0.5, 0.167, 0.333) | 1.3049 | 1.4198 | 1.4999 | 2.9525 | 3.1666 | 3.2266 |
| (0.333, 0.5, 0.167) | 1.3715 | 1.3716 | 1.4719 | 2.9253 | 3.1383 | 3.2352 |
| (0.333, 0.333, 0.333) | 1.3622 | 1.3829 | 1.4796 | 2.9255 | 3.1497 | 3.2178 |
| (0.333, 0, 0) | 1.3074 | 1.4338 | 1.4985 | 2.9719 | 3.1624 | 3.2478 |
| (0.167, 0.333, 0.333) | 1.3784 | 1.3965 | 1.4628 | 2.9270 | 3.1464 | 3.2315 |
| (0.5, 0.167, −0.167) | 1.3035 | 1.4228 | 1.4980 | 2.9580 | 3.1663 | 3.2392 |
| (0.5, 0.167, 0.5) | 1.3080 | 1.4138 | 1.4975 | 2.9506 | 3.1793 | 3.2093 |
| (0.333, 0, −0.167) | 1.3056 | 1.4328 | 1.4973 | 2.9674 | 3.1639 | 3.2468 |
| (0.333, 0.5, −0.333) | 1.3703 | 1.3703 | 1.4720 | 2.9279 | 3.1515 | 3.2135 |
| (0.333, 0, 0.167) | 1.3121 | 1.4282 | 1.4970 | 2.9698 | 3.1664 | 3.2363 |
| (0.333, 0.333, 0.5) | 1.3631 | 1.3761 | 1.4766 | 2.9283 | 3.1555 | 3.2074 |
| (0.5, 0.167, −0.333) | 1.3075 | 1.4153 | 1.4966 | 2.9532 | 3.1768 | 3.2180 |
| (0.333, 0.333, 0.167) | 1.3559 | 1.3940 | 1.4837 | 2.9289 | 3.1442 | 3.2292 |
| (0.333, 0.167, 0) | 1.3229 | 1.4237 | 1.4958 | 2.9552 | 3.1572 | 3.2351 |
| (0.167, 0.5, 0.333) | 1.3610 | 1.4047 | 1.4555 | 2.9295 | 3.1444 | 3.2388 |
| (0.5, 0.333, 0.5) | 1.3450 | 1.3803 | 1.4839 | 2.9297 | 3.1673 | 3.1976 |
| (0.333, 0.167, 0.167) | 1.3277 | 1.4191 | 1.4953 | 2.9509 | 3.1582 | 3.2294 |
| (0.5, 0.333, 0.333) | 1.3404 | 1.3896 | 1.4874 | 2.9298 | 3.1554 | 3.2153 |
| (0.167, 0.5, 0.5) | 1.3593 | 1.4018 | 1.4558 | 2.9299 | 3.1550 | 3.2260 |
| (0.333, 0.5, 0) | 1.3655 | 1.3809 | 1.4748 | 2.9302 | 3.1335 | 3.2416 |
| (0.333, 0, −0.333) | 1.3085 | 1.4263 | 1.4945 | 2.9610 | 3.1712 | 3.2323 |
| (0.333, 0, 0.333) | 1.3146 | 1.4215 | 1.4943 | 2.9635 | 3.1760 | 3.2200 |
| (0.167, 0.333, 0.5) | 1.3715 | 1.3945 | 1.4601 | 2.9309 | 3.1502 | 3.2257 |
| (0.333, 0.5, −0.167) | 1.3648 | 1.3804 | 1.4749 | 2.9313 | 3.1387 | 3.2323 |
| (0.5, 0.333, −0.333) | 1.3437 | 1.3817 | 1.4829 | 2.9318 | 3.1643 | 3.2051 |
| (0.333, 0, 0.5) | 1.3127 | 1.4206 | 1.4931 | 2.9592 | 3.1806 | 3.2156 |
| (0.333, 0.167, −0.167) | 1.3228 | 1.4201 | 1.4929 | 2.9550 | 3.1594 | 3.2301 |
| (0.333, −0.167, −0.167) | 1.3164 | 1.4250 | 1.4929 | 2.9601 | 3.1570 | 3.2552 |
| (0.167, 0.333, 0.167) | 1.3903 | 1.3922 | 1.4688 | 2.9324 | 3.1377 | 3.2403 |
| (0.5, 0.333, 0.167) | 1.3346 | 1.3988 | 1.4896 | 2.9324 | 3.1481 | 3.2326 |
| (0.333, −0.167, 0) | 1.3195 | 1.4240 | 1.4919 | 2.9645 | 3.1551 | 3.2587 |
| (0, 0.5, 0.5) | 1.3593 | 1.4190 | 1.4455 | 2.9332 | 3.1525 | 3.2377 |
| (0.333, 0.167, 0.333) | 1.3319 | 1.4104 | 1.4916 | 2.9467 | 3.1617 | 3.2181 |
| (0.333, −0.167, −0.333) | 1.3186 | 1.4189 | 1.4910 | 2.9538 | 3.1679 | 3.2368 |
| (0.333, 0.333, −0.333) | 1.3575 | 1.3825 | 1.4781 | 2.9342 | 3.1538 | 3.2104 |
| (0.5, 0.333, −0.167) | 1.3379 | 1.3921 | 1.4852 | 2.9342 | 3.1532 | 3.2262 |
| (0, 0.333, 0.333) | 1.3787 | 1.4124 | 1.4506 | 2.9346 | 3.1488 | 3.2417 |
| (0.333, −0.333, 0.5) | 1.3549 | 1.3824 | 1.4769 | 2.9346 | 3.1758 | 3.2043 |
| (0.5, 0.333, 0) | 1.3333 | 1.4000 | 1.4884 | 2.9347 | 3.1473 | 3.2376 |
| (0.333, 0.333, 0) | 1.3507 | 1.3989 | 1.4846 | 2.9351 | 3.1422 | 3.2324 |
| (0.167, 0.5, 0.167) | 1.3742 | 1.4015 | 1.4599 | 2.9353 | 3.1290 | 3.2560 |
| (0.167, 0.5, −0.333) | 1.3717 | 1.3959 | 1.4605 | 2.9356 | 3.1452 | 3.2357 |
| (0.333, 0.167, −0.333) | 1.3271 | 1.4114 | 1.4894 | 2.9507 | 3.1643 | 3.2176 |
| (0.333, −0.333, 0.333) | 1.3579 | 1.3790 | 1.4746 | 2.9357 | 3.1646 | 3.2205 |
| (0.333, −0.167, 0.167) | 1.3248 | 1.4167 | 1.4890 | 2.9621 | 3.1628 | 3.2464 |
| (0, 0.5, 0.333) | 1.3685 | 1.4169 | 1.4494 | 2.9362 | 3.1416 | 3.2491 |
| (0.333, 0.167, 0.5) | 1.3315 | 1.4062 | 1.4888 | 2.9468 | 3.1660 | 3.2110 |
| (0, 0.333, 0.5) | 1.3688 | 1.4148 | 1.4444 | 2.9363 | 3.1565 | 3.2332 |
| (0.333, −0.167, 0.5) | 1.3235 | 1.4113 | 1.4882 | 2.9519 | 3.1848 | 3.2147 |
| (0.333, −0.333, −0.333) | 1.3490 | 1.3933 | 1.4807 | 2.9372 | 3.1587 | 3.2252 |
| (0.333, 0.333, −0.167) | 1.3514 | 1.3939 | 1.4819 | 2.9375 | 3.1461 | 3.2240 |
| (0.333, −0.167, 0.333) | 1.3266 | 1.4099 | 1.4873 | 2.9558 | 3.1787 | 3.2238 |
| (0.167, −0.333, 0.5) | 1.3767 | 1.3880 | 1.4592 | 2.9386 | 3.1700 | 3.2218 |
| (0.167, 0.333, −0.333) | 1.3796 | 1.3882 | 1.4637 | 2.9398 | 3.1439 | 3.2303 |
| (0.333, −0.333, 0.167) | 1.3551 | 1.3878 | 1.4762 | 2.9399 | 3.1485 | 3.2448 |
| (0.167, −0.333, −0.333) | 1.3832 | 1.3876 | 1.4644 | 2.9405 | 3.1553 | 3.2379 |
| (0.167, 0.167, 0.333) | 1.3784 | 1.3954 | 1.4692 | 2.9407 | 3.1568 | 3.2221 |
| (0, 0.333, 0.167) | 1.3891 | 1.4107 | 1.4566 | 2.9414 | 3.1338 | 3.2544 |
| (0.333, −0.333, −0.167) | 1.3462 | 1.4003 | 1.4822 | 2.9415 | 3.1447 | 3.2472 |
| (0.167, 0.5, −0.167) | 1.3818 | 1.3935 | 1.4641 | 2.9417 | 3.1286 | 3.2539 |
| (0.167, 0.5, 0) | 1.3829 | 1.3963 | 1.4639 | 2.9419 | 3.1218 | 3.2625 |
| (0.167, 0.333, 0) | 1.3867 | 1.3962 | 1.4714 | 2.9420 | 3.1314 | 3.2443 |
| (0, 0.167, 0.333) | 1.3902 | 1.4027 | 1.4507 | 2.9422 | 3.1580 | 3.2300 |
| (0.167, −0.333, 0.333) | 1.3730 | 1.3926 | 1.4568 | 2.9428 | 3.1564 | 3.2372 |
| (0.333, −0.333, 0) | 1.3493 | 1.3980 | 1.4800 | 2.9431 | 3.1410 | 3.2553 |
| (0.167, 0.167, 0.5) | 1.3754 | 1.3916 | 1.4660 | 2.9432 | 3.1563 | 3.2213 |
| (0, 0.5, 0.167) | 1.3810 | 1.4144 | 1.4552 | 2.9433 | 3.1239 | 3.2668 |
| (0, 0.333, −0.333) | 1.3727 | 1.4137 | 1.4460 | 2.9446 | 3.1453 | 3.2424 |
| (0, 0.167, 0.5) | 1.3829 | 1.4045 | 1.4441 | 2.9450 | 3.1611 | 3.2249 |
| (0.167, 0.167, 0.167) | 1.3758 | 1.4057 | 1.4756 | 2.9454 | 3.1534 | 3.2272 |
| (0.167, 0, 0) | 1.3611 | 1.4190 | 1.4795 | 2.9646 | 3.1556 | 3.2345 |
| (0.167, 0.333, −0.167) | 1.3846 | 1.3918 | 1.4690 | 2.9456 | 3.1339 | 3.2400 |
| (0.167, 0.167, 0) | 1.3705 | 1.4121 | 1.4784 | 2.9528 | 3.1489 | 3.2317 |
| (0.167, 0, −0.167) | 1.3572 | 1.4184 | 1.4779 | 2.9606 | 3.1566 | 3.2364 |
| (0.167, −0.333, −0.167) | 1.3832 | 1.3947 | 1.4670 | 2.9472 | 3.1367 | 3.2581 |
| (0, 0.5, 0) | 1.3862 | 1.4137 | 1.4576 | 2.9474 | 3.1159 | 3.2742 |
| (0, 0.167, 0.167) | 1.3998 | 1.4017 | 1.4581 | 2.9482 | 3.1496 | 3.2362 |
| (0.167, −0.167, −0.333) | 1.3640 | 1.4059 | 1.4702 | 2.9496 | 3.1636 | 3.2362 |
| (0.167, 0, 0.167) | 1.3659 | 1.4120 | 1.4753 | 2.9629 | 3.1597 | 3.2263 |
| (0.167, −0.333, 0.167) | 1.3829 | 1.3923 | 1.4597 | 2.9498 | 3.1366 | 3.2589 |
| (0.167, 0.167, −0.167) | 1.3676 | 1.4092 | 1.4751 | 2.9552 | 3.1478 | 3.2314 |
| (0.167, −0.167, 0.5) | 1.3684 | 1.3974 | 1.4651 | 2.9500 | 3.1763 | 3.2197 |
| (0.167, 0.167, −0.333) | 1.3699 | 1.3991 | 1.4692 | 2.9502 | 3.1518 | 3.2261 |
| (0, 0, 0.5) | 1.3896 | 1.3986 | 1.4445 | 2.9505 | 3.1617 | 3.2212 |
| (0.167, −0.167, −0.167) | 1.3641 | 1.4125 | 1.4744 | 2.9566 | 3.1508 | 3.2491 |
| (0, 0.333, 0) | 1.3925 | 1.4106 | 1.4571 | 2.9509 | 3.1244 | 3.2606 |
| (0.167, −0.167, 0) | 1.3689 | 1.4117 | 1.4734 | 2.9643 | 3.1452 | 3.2505 |
| (0, 0.333, −0.167) | 1.3856 | 1.4115 | 1.4524 | 2.9523 | 3.1290 | 3.2562 |
| (0.167, −0.333, 0) | 1.3877 | 1.3930 | 1.4648 | 2.9525 | 3.1286 | 3.2666 |
| (0.167, 0, −0.333) | 1.3579 | 1.4108 | 1.4722 | 2.9551 | 3.1617 | 3.2295 |
| (0, 0, 0.333) | 1.3948 | 1.3979 | 1.4490 | 2.9530 | 3.1591 | 3.2236 |
| (0.167, 0, 0.5) | 1.3625 | 1.4032 | 1.4681 | 2.9537 | 3.1675 | 3.2190 |
| (0, 0.167, −0.333) | 1.3868 | 1.4042 | 1.4457 | 2.9538 | 3.1537 | 3.2285 |
| (0.167, 0, 0.333) | 1.3665 | 1.4037 | 1.4695 | 2.9575 | 3.1664 | 3.2177 |
| (0.167, −0.167, 0.167) | 1.3734 | 1.4036 | 1.4682 | 2.9644 | 3.1516 | 3.2413 |
| (0.167, −0.167, 0.333) | 1.3731 | 1.3958 | 1.4640 | 2.9570 | 3.1684 | 3.2250 |
| (0, 0.167, 0) | 1.4022 | 1.4033 | 1.4591 | 2.9576 | 3.1426 | 3.2386 |
| (0, 0, 0.167) | 1.3972 | 1.4041 | 1.4572 | 2.9581 | 3.1544 | 3.2277 |
| (0, 0.167, −0.167) | 1.3976 | 1.4030 | 1.4533 | 2.9605 | 3.1438 | 3.2356 |
| (0, 0, 0) | 1.3972 | 1.4084 | 1.4612 | 2.9608 | 3.1521 | 3.2294 |

BoltzTraP2 returned 1.5052 eV for the valence band's top and 2.9198 eV for the conduction band's bottom. Their difference is a gap of 1.415 eV, against 0.901 eV in the run that relaxed the cell, which had rVV10 and other settings, and no Hubbard term. The gap is left as it is, with no hybrid's correction.

A series can swing between its points, so 40 further k-points beside the edges were calculated and kept out of the fit:

| k | V1 calculated | V1 fitted | C1 calculated | C1 fitted |
| --- | --- | --- | --- | --- |
| (0.338, 0.488, 0.326) | 1.4693 | 1.4692 | 2.9214 | 2.9215 |
| (0.307, 0.491, 0.352) | 1.4666 | 1.4666 | 2.9224 | 2.9225 |
| (0.317, −0.468, 0.286) | 1.4677 | 1.4677 | 2.9248 | 2.9248 |
| (0.265, −0.441, 0.371) | 1.4632 | 1.4633 | 2.9280 | 2.9280 |
| (0.338, 0.488, 0.493) | 1.4687 | 1.4687 | 2.9228 | 2.9228 |
| (0.307, 0.491, −0.481) | 1.4671 | 1.4672 | 2.9246 | 2.9246 |
| (0.317, −0.468, 0.453) | 1.4672 | 1.4673 | 2.9243 | 2.9244 |
| (0.265, −0.441, −0.462) | 1.4658 | 1.4660 | 2.9294 | 2.9294 |
| (−0.495, −0.012, −0.007) | 1.5052 | 1.5052 | 2.9754 | 2.9754 |
| (0.474, −0.009, 0.019) | 1.5050 | 1.5050 | 2.9754 | 2.9754 |
| (0.484, 0.032, −0.047) | 1.5048 | 1.5048 | 2.9743 | 2.9743 |
| (0.432, 0.059, 0.038) | 1.5040 | 1.5039 | 2.9718 | 2.9717 |
| (−0.495, −0.012, 0.159) | 1.5044 | 1.5044 | 2.9721 | 2.9720 |
| (0.474, −0.009, 0.185) | 1.5041 | 1.5041 | 2.9713 | 2.9713 |
| (0.484, 0.032, 0.12) | 1.5049 | 1.5049 | 2.9729 | 2.9728 |
| (0.432, 0.059, 0.205) | 1.5033 | 1.5032 | 2.9676 | 2.9675 |
| (−0.495, −0.012, 0.326) | 1.5032 | 1.5032 | 2.9652 | 2.9651 |
| (0.474, −0.009, 0.352) | 1.5029 | 1.5029 | 2.9645 | 2.9645 |
| (0.484, 0.032, 0.286) | 1.5038 | 1.5038 | 2.9664 | 2.9663 |
| (0.432, 0.059, 0.371) | 1.5015 | 1.5014 | 2.9616 | 2.9614 |
| (−0.495, −0.012, 0.493) | 1.5028 | 1.5028 | 2.9617 | 2.9616 |
| (0.474, −0.009, −0.481) | 1.5026 | 1.5025 | 2.9617 | 2.9616 |
| (0.484, 0.032, 0.453) | 1.5027 | 1.5027 | 2.9615 | 2.9615 |
| (0.432, 0.059, −0.462) | 1.5004 | 1.5002 | 2.9595 | 2.9594 |
| (−0.495, 0.155, 0.159) | 1.5020 | 1.5019 | 2.9595 | 2.9595 |
| (0.474, 0.158, 0.185) | 1.5018 | 1.5018 | 2.9574 | 2.9573 |
| (0.484, 0.199, 0.12) | 1.4998 | 1.4998 | 2.9530 | 2.9530 |
| (0.432, 0.226, 0.205) | 1.4971 | 1.4971 | 2.9444 | 2.9445 |
| (−0.495, 0.488, 0.159) | 1.4795 | 1.4795 | 2.9230 | 2.9231 |
| (0.474, 0.491, 0.185) | 1.4786 | 1.4786 | 2.9221 | 2.9221 |
| (0.484, −0.468, 0.12) | 1.4794 | 1.4794 | 2.9239 | 2.9239 |
| (0.432, −0.441, 0.205) | 1.4765 | 1.4767 | 2.9244 | 2.9243 |
| (−0.495, 0.488, 0.326) | 1.4765 | 1.4764 | 2.9210 | 2.9210 |
| (0.474, 0.491, 0.352) | 1.4754 | 1.4754 | 2.9202 | 2.9202 |
| (0.484, −0.468, 0.286) | 1.4763 | 1.4764 | 2.9219 | 2.9219 |
| (0.432, −0.441, 0.371) | 1.4741 | 1.4743 | 2.9224 | 2.9224 |
| (−0.495, 0.488, 0.493) | 1.4742 | 1.4743 | 2.9200 | 2.9201 |
| (0.474, 0.491, −0.481) | 1.4741 | 1.4741 | 2.9201 | 2.9202 |
| (0.484, −0.468, 0.453) | 1.4744 | 1.4745 | 2.9205 | 2.9206 |
| (0.432, −0.441, −0.462) | 1.4753 | 1.4752 | 2.9227 | 2.9228 |

Over all the bands, weighted by how near each level is to its edge, the root mean square miss is 0.1 meV. The series doesn't overshoot the calculated edges.

### Valleys and band edges

A valley is a minimum of a band's distance from the gap. Minima with a barrier of under 15 meV between them count as one valley, which is placed at a point of symmetry if it holds one, and its depth is that of its lowest point. These lie within 0.3 eV of their edge. Copies are those that symmetry makes, less any that are joined in that way, and more copies or bands hold more carriers at the same energy. Each band here holds one electron to a cell, since the two spins are counted apart.

| Carriers | k | Depth (eV) | Copies | Bands |
| --- | --- | --- | --- | --- |
| holes | (0.5, 0, 0) | 0.000 | 1 | 1 |
| holes | (0.5, 0, 0) | 0.066 | 1 | 1 |
| holes | (0, 0.5, 0.5) | 0.086 | 1 | 1 |
| holes | (0, 0.5, 0.5) | 0.166 | 1 | 1 |
| holes | (0, 0.5, 0) | 0.272 | 1 | 1 |
| electrons | (0.5, 0.5, 0.5) | 0.000 | 1 | 1 |
| electrons | (0, 0.5, 0) | 0.196 | 1 | 1 |
| electrons | (0.5, 0.5, 0.5) | 0.273 | 1 | 1 |

The highest valence band is 0.06 eV wide among the calculated points, and the lowest conduction band 0.06 eV.

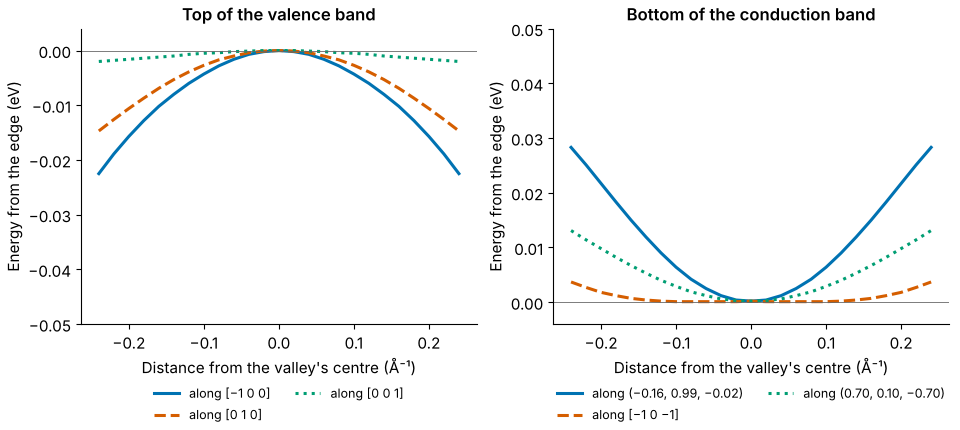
The interpolated bands of Be3V3Cu2IO12 (S2) near each edge, in r²SCAN+U, along the three principal axes of that side's conductivity. Thick lines are the band at the edge, and thin ones any of the next three that come into view. The two panels have their own scales.

The band at the holes' edge, in eV from that edge, through k = (0.5, 0, 0):

| Distance (Å⁻¹) | Along [−1 0 0] | Along [0 1 0] | Along [0 0 1] |
| --- | --- | --- | --- |
| −0.24 | −0.0225 | −0.0147 | −0.0020 |
| −0.22 | −0.0189 | −0.0126 | −0.0018 |
| −0.20 | −0.0157 | −0.0106 | −0.0016 |
| −0.18 | −0.0128 | −0.0087 | −0.0014 |
| −0.16 | −0.0102 | −0.0069 | −0.0012 |
| −0.14 | −0.0080 | −0.0053 | −0.0010 |
| −0.12 | −0.0060 | −0.0039 | −0.0007 |
| −0.10 | −0.0043 | −0.0027 | −0.0005 |
| −0.08 | −0.0028 | −0.0017 | −0.0004 |
| −0.06 | −0.0016 | −0.0010 | −0.0002 |
| −0.04 | −0.0007 | −0.0004 | −0.0001 |
| −0.02 | −0.0002 | −0.0001 | 0.0000 |
| 0.00 | 0.0000 | 0.0000 | 0.0000 |
| 0.02 | −0.0002 | −0.0001 | 0.0000 |
| 0.04 | −0.0007 | −0.0004 | −0.0001 |
| 0.06 | −0.0016 | −0.0010 | −0.0002 |
| 0.08 | −0.0028 | −0.0017 | −0.0004 |
| 0.10 | −0.0043 | −0.0027 | −0.0005 |
| 0.12 | −0.0060 | −0.0039 | −0.0007 |
| 0.14 | −0.0080 | −0.0053 | −0.0010 |
| 0.16 | −0.0102 | −0.0069 | −0.0012 |
| 0.18 | −0.0128 | −0.0087 | −0.0014 |
| 0.20 | −0.0157 | −0.0106 | −0.0016 |
| 0.22 | −0.0189 | −0.0126 | −0.0018 |
| 0.24 | −0.0225 | −0.0147 | −0.0020 |

Its rise is its mean move away from the gap at ±0.04 Å⁻¹, and a parabola has m/mₑ = 3.81 eV Å² × k² over that rise. These masses are the fitted series' at this one point, and the next section's average over all the warm carriers.

| Along | Rise (meV) | Mass (mₑ) |
| --- | --- | --- |
| [−1 0 0] | 0.70 | 8.7 |
| [0 1 0] | 0.40 | 15 |
| [0 0 1] | 0.10 | flat |

The band at the electrons' edge, in eV from that edge, through k = (0.5, 0.5, 0.5):

| Distance (Å⁻¹) | Along (−0.16, 0.99, −0.02) | Along [−1 0 −1] | Along (0.70, 0.10, −0.70) |
| --- | --- | --- | --- |
| −0.24 | 0.0283 | 0.0037 | 0.0131 |
| −0.22 | 0.0251 | 0.0027 | 0.0114 |
| −0.20 | 0.0217 | 0.0018 | 0.0098 |
| −0.18 | 0.0183 | 0.0012 | 0.0082 |
| −0.16 | 0.0150 | 0.0007 | 0.0067 |
| −0.14 | 0.0119 | 0.0004 | 0.0053 |
| −0.12 | 0.0090 | 0.0002 | 0.0040 |
| −0.10 | 0.0064 | 0.0001 | 0.0029 |
| −0.08 | 0.0042 | 0.0001 | 0.0019 |
| −0.06 | 0.0025 | 0.0001 | 0.0012 |
| −0.04 | 0.0012 | 0.0001 | 0.0006 |
| −0.02 | 0.0004 | 0.0001 | 0.0003 |
| 0.00 | 0.0002 | 0.0002 | 0.0002 |
| 0.02 | 0.0004 | 0.0001 | 0.0003 |
| 0.04 | 0.0012 | 0.0001 | 0.0006 |
| 0.06 | 0.0025 | 0.0001 | 0.0012 |
| 0.08 | 0.0042 | 0.0001 | 0.0019 |
| 0.10 | 0.0064 | 0.0001 | 0.0029 |
| 0.12 | 0.0090 | 0.0002 | 0.0040 |
| 0.14 | 0.0119 | 0.0004 | 0.0053 |
| 0.16 | 0.0150 | 0.0007 | 0.0067 |
| 0.18 | 0.0183 | 0.0012 | 0.0082 |
| 0.20 | 0.0217 | 0.0018 | 0.0098 |
| 0.22 | 0.0251 | 0.0027 | 0.0114 |
| 0.24 | 0.0283 | 0.0037 | 0.0131 |

Its rises and masses are found in the same way.

| Along | Rise (meV) | Mass (mₑ) |
| --- | --- | --- |
| (−0.16, 0.99, −0.02) | 1.00 | 6.1 |
| [−1 0 −1] | −0.10 | flat |
| (0.70, 0.10, −0.70) | 0.40 | 15 |

### Effective masses

The mass that counts for conduction averages over every valley and band that the carriers occupy. With one time τ between collisions, σ = ne²τ/m, so the calculated σ/τ and n give the tensor 1/m without any knowledge of τ.

For holes at 300 K, BoltzTraP2 returned these densities and conductivities, with σ/τ in 10¹⁶ S/(m s):

| Fermi level into the band (eV) | Holes per cm³ | xx | xy | xz | yy | yz | zz |
| --- | --- | --- | --- | --- | --- | --- | --- |
| −0.280 | 1.29×10¹⁶ | 0.0023 | 0.0001 | 0.0000 | 0.0009 | 0.0000 | 0.0002 |
| −0.260 | 2.80×10¹⁶ | 0.0049 | 0.0002 | 0.0000 | 0.0019 | 0.0000 | 0.0003 |
| −0.240 | 6.08×10¹⁶ | 0.0107 | 0.0005 | 0.0000 | 0.0042 | 0.0000 | 0.0007 |
| −0.220 | 1.32×10¹⁷ | 0.0231 | 0.0010 | 0.0000 | 0.0090 | 0.0000 | 0.0016 |
| −0.200 | 2.85×10¹⁷ | 0.0500 | 0.0023 | 0.0000 | 0.0196 | 0.0000 | 0.0035 |
| −0.180 | 6.19×10¹⁷ | 0.1084 | 0.0049 | 0.0000 | 0.0425 | 0.0000 | 0.0075 |
| −0.160 | 1.34×10¹⁸ | 0.2348 | 0.0106 | 0.0001 | 0.0919 | 0.0001 | 0.0163 |
| −0.140 | 2.90×10¹⁸ | 0.5081 | 0.0229 | 0.0002 | 0.1989 | 0.0002 | 0.0353 |
| −0.120 | 6.28×10¹⁸ | 1.0975 | 0.0493 | 0.0004 | 0.4295 | 0.0004 | 0.0762 |
| −0.100 | 1.35×10¹⁹ | 2.3605 | 0.1058 | 0.0010 | 0.9228 | 0.0008 | 0.1642 |
| −0.080 | 2.90×10¹⁹ | 5.0323 | 0.2241 | 0.0028 | 1.9633 | 0.0021 | 0.3513 |
| −0.060 | 6.14×10¹⁹ | 10.5320 | 0.4629 | 0.0084 | 4.0922 | 0.0056 | 0.7409 |

Between those rows, the 1.0×10¹⁷ holes per cm³ of a net doping of 10¹⁷ have this σ/τ, in the same unit:

```
    0.017526     0.000790     0.000006
    0.000790     0.006864     0.000005
    0.000006     0.000005     0.001215
```

Dividing by ne²/mₑ = 0.2818, also in that unit, gives 1/m in 1/mₑ:

```
    0.06219     0.00280     0.00002
    0.00280     0.02436     0.00002
    0.00002     0.00002     0.00431
```

Its principal masses are 16 along [1 0 0], over 30 along [0 1 0] and over 30 along [0 0 1]. The conductivity mass of grains side by side is their harmonic mean, 33.0 mₑ, which says only that the band is flat and its carriers are localised. The Fermi level lies 0.227 eV from the edge, inside the gap, where one parabolic band of free electrons would hold 3.84×10¹⁵ per cm³. The density-of-states mass is therefore (1.00×10¹⁷/3.84×10¹⁵)^(2/3) = 8.79 mₑ.

With four different tenths of the k-points left out of the fit, though never the two at the edges, the conductivity mass is 33.18, 32.97, 33.08 and 33.08. Its largest change, 0.17 mₑ, is taken as the error from the sampling.

For electrons at 300 K, BoltzTraP2 returned these densities and conductivities, with σ/τ in 10¹⁶ S/(m s):

| Fermi level into the band (eV) | Electrons per cm³ | xx | xy | xz | yy | yz | zz |
| --- | --- | --- | --- | --- | --- | --- | --- |
| −0.285 | 1.12×10¹⁶ | 0.0003 | −0.0002 | 0.0000 | 0.0015 | 0.0000 | 0.0003 |
| −0.265 | 2.43×10¹⁶ | 0.0007 | −0.0004 | 0.0001 | 0.0033 | 0.0000 | 0.0006 |
| −0.245 | 5.27×10¹⁶ | 0.0014 | −0.0010 | 0.0002 | 0.0072 | −0.0001 | 0.0013 |
| −0.225 | 1.14×10¹⁷ | 0.0031 | −0.0021 | 0.0004 | 0.0155 | −0.0002 | 0.0028 |
| −0.205 | 2.48×10¹⁷ | 0.0068 | −0.0045 | 0.0008 | 0.0336 | −0.0005 | 0.0060 |
| −0.185 | 5.37×10¹⁷ | 0.0147 | −0.0098 | 0.0017 | 0.0728 | −0.0010 | 0.0131 |
| −0.165 | 1.16×10¹⁸ | 0.0317 | −0.0212 | 0.0037 | 0.1577 | −0.0021 | 0.0284 |
| −0.145 | 2.52×10¹⁸ | 0.0686 | −0.0459 | 0.0079 | 0.3412 | −0.0046 | 0.0614 |
| −0.125 | 5.45×10¹⁸ | 0.1481 | −0.0991 | 0.0171 | 0.7367 | −0.0100 | 0.1325 |
| −0.105 | 1.18×10¹⁹ | 0.3179 | −0.2129 | 0.0368 | 1.5834 | −0.0213 | 0.2849 |
| −0.085 | 2.52×10¹⁹ | 0.6747 | −0.4523 | 0.0786 | 3.3704 | −0.0448 | 0.6067 |
| −0.065 | 5.35×10¹⁹ | 1.3988 | −0.9396 | 0.1652 | 7.0291 | −0.0906 | 1.2661 |

Between those rows, the 1.0×10¹⁷ electrons per cm³ of a net doping of 10¹⁷ have this σ/τ, in the same unit:

```
    0.002730    -0.001827     0.000314
   -0.001827     0.013564    -0.000185
    0.000314    -0.000185     0.002440
```

Dividing by ne²/mₑ = 0.2818, also in that unit, gives 1/m in 1/mₑ:

```
    0.00969    -0.00648     0.00112
   -0.00648     0.04814    -0.00066
    0.00112    -0.00066     0.00866
```

Its principal masses are 20 along (−0.16, 0.99, −0.02), over 30 along [1 0 1] and over 30 along (−0.70, −0.10, 0.70). The conductivity mass of grains side by side is their harmonic mean, 45.1 mₑ, which says only that the band is flat and its carriers are localised. The Fermi level lies 0.228 eV from the edge, inside the gap, where one parabolic band of free electrons would hold 3.69×10¹⁵ per cm³. The density-of-states mass is therefore (1.00×10¹⁷/3.69×10¹⁵)^(2/3) = 9.02 mₑ.

With four different tenths of the k-points left out of the fit, though never the two at the edges, the conductivity mass is 45.15, 45.14, 45.29 and 45.13. Its largest change, 0.17 mₑ, is taken as the error from the sampling. BoltzTraP2's four fits and sums, for both carriers, took 15 s on 4 CPUs (AMD EPYC).

Hotter carriers reach further from the edge, where a band is no longer a parabola and other valleys begin:

| Carriers | T (K) | Lightest | Middle | Heaviest | Conductivity mass | Density-of-states mass |
| --- | --- | --- | --- | --- | --- | --- |
| holes | 300 | 16.0 | over 30 | over 30 | over 30 | 8.79 |
| holes | 600 | 24.2 | over 30 | over 30 | over 30 | 7.08 |
| holes | 900 | over 30 | over 30 | over 30 | over 30 | 6.17 |
| electrons | 300 | 20.3 | over 30 | over 30 | over 30 | 9.02 |
| electrons | 600 | over 30 | over 30 | over 30 | over 30 | 6.03 |
| electrons | 900 | over 30 | over 30 | over 30 | over 30 | 4.66 |

### The undoped crystal

A band holds carriers as N = 2(m kT/2πħ²)^(3/2) levels at its edge would, with m the density-of-states mass above. Heat then excites nᵢ = √(N_c N_v) exp(−E_g/2kT) of each kind. The gap is 1.415 eV, as these bands have it, and is kept at its value for atoms at rest.

| T (K) | N_c (per cm³) | N_v (per cm³) | E_g/2kT | nᵢ (per cm³) | Fermi level above the valence top (eV) |
| --- | --- | --- | --- | --- | --- |
| 300 | 6.80×10²⁰ | 6.54×10²⁰ | 27.36 | 8.73×10⁸ | 0.707 |
| 600 | 1.05×10²¹ | 1.34×10²¹ | 13.68 | 1.36×10¹⁵ | 0.714 |
| 900 | 1.31×10²¹ | 2.00×10²¹ | 9.12 | 1.77×10¹⁷ | 0.724 |

### Limits

A mass's error bar is its largest change when a tenth of the k-points is left out of the fit. That covers the sampling alone, and not the functional or the model. Spin–orbit coupling is left out of S2, though heavy elements make up much of a band edge in the run that relaxed the cell, so that side's mass is uncertain. Any open shell's filling is the one in which the run settled, and wasn't compared with others. No Boltzmann mobility is given. Moments that heat has disordered would scatter the carriers and change their bands, which this calculation leaves out. Whether the crystal can be doped is a question for its defects.

## Thermoelectric transport in Be3V3Cu2IO12 (S2)

The bands are VASP's, in r²SCAN, with a Hubbard U where the polymorph has one.

The values are those of state S2, which stands for the polymorph. The bands, and any rates of scattering, are those of the calculation of the carriers.

### From the bands alone

The Seebeck coefficient S is the mean entropy that a carrier takes with it, over its charge. It depends on how the time between collisions changes with energy, and not on its size, so with few carriers, all of one kind, the bands nearly settle it. Rigid bands are filled to each doping. Two simple models show how much it hangs on the scattering: one time for all carriers, and a rate in proportion to the density of states, as sound waves give. σ/τ is the conductivity for each second of that one time. A mean S is tr(σS)/tr σ, in which each direction counts by its conductivity, so off-diagonal terms can put it outside the three entries shown. The second model's rate can turn the sign of S, which is that model's doing and no prediction. Where heat excites about as many carriers as the doping gives, electrons and holes cancel in S, which then hangs on the gap and on the ratio of their times.

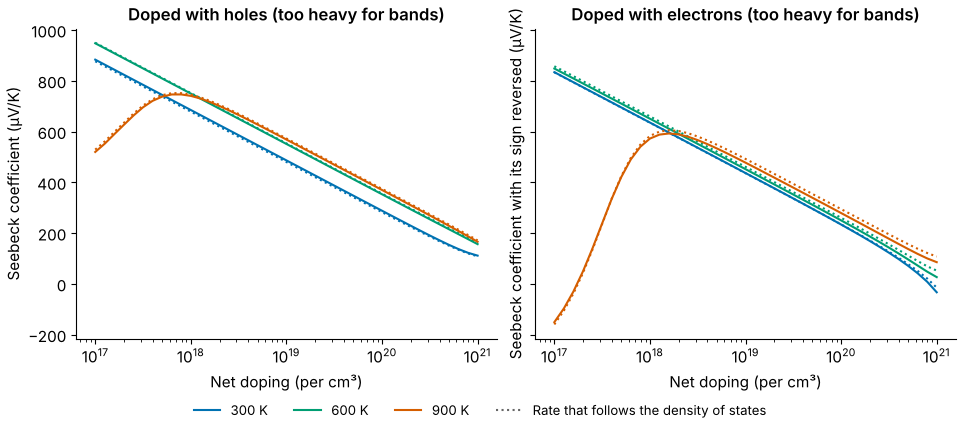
The Seebeck coefficient of Be3V3Cu2IO12 (S2) from its bands alone, for grains side by side. Solid lines give every carrier the same time between collisions, and dotted ones a rate of scattering in proportion to the density of states. Where the carriers are too heavy for bands, the values are only formal.

With holes, which are too heavy for band transport, so that these are formal values, BoltzTraP2's sums give the following, with S in μV/K:

| T (K) | Net doping per cm³ | Fermi level into the band (eV) | S xx | S yy | S zz | Mean S | Mean S in the second model | σ/τ (S/(m s)) |
| --- | --- | --- | --- | --- | --- | --- | --- | --- |
| 300 | 10¹⁷ | −0.227 | +879 | +887 | +918 | +883 | +877 | 8.54×10¹³ |
| 300 | 3×10¹⁷ | −0.199 | +785 | +793 | +823 | +788 | +782 | 2.56×10¹⁴ |
| 300 | 10¹⁸ | −0.168 | +681 | +689 | +719 | +685 | +678 | 8.53×10¹⁴ |
| 300 | 3×10¹⁸ | −0.139 | +586 | +594 | +625 | +590 | +584 | 2.56×10¹⁵ |
| 300 | 10¹⁹ | −0.108 | +482 | +491 | +521 | +486 | +480 | 8.50×10¹⁵ |
| 300 | 3×10¹⁹ | −0.079 | +388 | +397 | +426 | +392 | +385 | 2.53×10¹⁶ |
| 300 | 10²⁰ | −0.047 | +283 | +295 | +323 | +288 | +282 | 8.21×10¹⁶ |
| 300 | 3×10²⁰ | −0.014 | +187 | +208 | +229 | +195 | +191 | 2.28×10¹⁷ |
| 300 | 10²¹ | +0.032 | +94 | +147 | +133 | +111 | +108 | 5.89×10¹⁷ |
| 600 | 10¹⁷ | −0.491 | +942 | +958 | +956 | +947 | +950 | 5.96×10¹³ |
| 600 | 3×10¹⁷ | −0.434 | +847 | +864 | +862 | +853 | +855 | 1.79×10¹⁴ |
| 600 | 10¹⁸ | −0.372 | +744 | +760 | +758 | +749 | +752 | 5.96×10¹⁴ |
| 600 | 3×10¹⁸ | −0.315 | +649 | +666 | +664 | +655 | +657 | 1.79×10¹⁵ |
| 600 | 10¹⁹ | −0.253 | +545 | +562 | +560 | +551 | +553 | 5.95×10¹⁵ |
| 600 | 3×10¹⁹ | −0.196 | +451 | +468 | +465 | +456 | +459 | 1.78×10¹⁶ |
| 600 | 10²⁰ | −0.132 | +347 | +364 | +361 | +353 | +355 | 5.87×10¹⁶ |
| 600 | 3×10²⁰ | −0.071 | +253 | +270 | +265 | +259 | +262 | 1.71×10¹⁷ |
| 600 | 10²¹ | +0.005 | +152 | +165 | +155 | +156 | +162 | 5.21×10¹⁷ |
| 900 | 10¹⁷ | −0.702 | +789 | +241 | +104 | +519 | +529 | 1.40×10¹⁴ |
| 900 | 3×10¹⁷ | −0.664 | +807 | +530 | +442 | +688 | +695 | 1.98×10¹⁴ |
| 900 | 10¹⁸ | −0.587 | +756 | +716 | +697 | +740 | +745 | 4.92×10¹⁴ |
| 900 | 3×10¹⁸ | −0.504 | +669 | +671 | +666 | +669 | +674 | 1.42×10¹⁵ |
| 900 | 10¹⁹ | −0.411 | +566 | +573 | +571 | +568 | +573 | 4.70×10¹⁵ |
| 900 | 3×10¹⁹ | −0.325 | +471 | +479 | +476 | +474 | +478 | 1.41×10¹⁶ |
| 900 | 10²⁰ | −0.230 | +367 | +375 | +372 | +370 | +374 | 4.65×10¹⁶ |
| 900 | 3×10²⁰ | −0.141 | +272 | +279 | +276 | +274 | +279 | 1.36×10¹⁷ |
| 900 | 10²¹ | −0.033 | +164 | +168 | +166 | +166 | +171 | 4.20×10¹⁷ |

With four different tenths of the k-points left out of the fit, the mean S at 300 K and 10¹⁹ holes per cm³ is +485.6, +486.1, +486.2 and +486.0.

With electrons, which are too heavy for band transport, so that these are formal values, BoltzTraP2's sums give the following, with S in μV/K:

| T (K) | Net doping per cm³ | Fermi level into the band (eV) | S xx | S yy | S zz | Mean S | Mean S in the second model | σ/τ (S/(m s)) |
| --- | --- | --- | --- | --- | --- | --- | --- | --- |
| 300 | 10¹⁷ | −0.228 | −821 | −836 | −838 | −834 | −833 | 6.24×10¹³ |
| 300 | 3×10¹⁷ | −0.200 | −727 | −741 | −743 | −739 | −738 | 1.87×10¹⁴ |
| 300 | 10¹⁸ | −0.169 | −623 | −638 | −639 | −635 | −635 | 6.24×10¹⁴ |
| 300 | 3×10¹⁸ | −0.140 | −528 | −543 | −544 | −541 | −540 | 1.87×10¹⁵ |
| 300 | 10¹⁹ | −0.109 | −424 | −439 | −440 | −436 | −436 | 6.21×10¹⁵ |
| 300 | 3×10¹⁹ | −0.080 | −329 | −343 | −345 | −341 | −341 | 1.84×10¹⁶ |
| 300 | 10²⁰ | −0.048 | −221 | −236 | −238 | −234 | −234 | 5.86×10¹⁶ |
| 300 | 3×10²⁰ | −0.015 | −116 | −130 | −133 | −128 | −132 | 1.53×10¹⁷ |
| 300 | 10²¹ | +0.038 | +42 | +33 | +25 | +33 | +15 | 2.47×10¹⁷ |
| 600 | 10¹⁷ | −0.479 | −847 | −844 | −873 | −848 | −857 | 3.25×10¹³ |
| 600 | 3×10¹⁷ | −0.422 | −756 | −749 | −778 | −754 | −763 | 9.73×10¹³ |
| 600 | 10¹⁸ | −0.360 | −653 | −646 | −675 | −650 | −659 | 3.24×10¹⁴ |
| 600 | 3×10¹⁸ | −0.303 | −558 | −551 | −580 | −556 | −565 | 9.72×10¹⁴ |
| 600 | 10¹⁹ | −0.240 | −454 | −447 | −476 | −452 | −461 | 3.23×10¹⁵ |
| 600 | 3×10¹⁹ | −0.183 | −359 | −351 | −381 | −356 | −366 | 9.57×10¹⁵ |
| 600 | 10²⁰ | −0.118 | −253 | −244 | −277 | −250 | −260 | 3.06×10¹⁶ |
| 600 | 3×10²⁰ | −0.054 | −155 | −140 | −181 | −148 | −160 | 8.09×10¹⁶ |
| 600 | 10²¹ | +0.042 | −61 | 0 | −105 | −26 | −52 | 1.51×10¹⁷ |
| 900 | 10¹⁷ | −0.669 | +671 | −176 | −323 | +151 | +160 | 1.15×10¹⁴ |
| 900 | 3×10¹⁷ | −0.631 | +423 | −444 | −565 | −215 | −213 | 1.24×10¹⁴ |
| 900 | 10¹⁸ | −0.554 | −287 | −607 | −686 | −572 | −583 | 2.44×10¹⁴ |
| 900 | 3×10¹⁸ | −0.471 | −542 | −559 | −627 | −569 | −583 | 6.75×10¹⁴ |
| 900 | 10¹⁹ | −0.378 | −494 | −461 | −528 | −477 | −492 | 2.22×10¹⁵ |
| 900 | 3×10¹⁹ | −0.292 | −404 | −366 | −434 | −383 | −398 | 6.60×10¹⁵ |
| 900 | 10²⁰ | −0.195 | −302 | −260 | −332 | −279 | −294 | 2.13×10¹⁶ |
| 900 | 3×10²⁰ | −0.101 | −210 | −160 | −241 | −182 | −200 | 5.77×10¹⁶ |
| 900 | 10²¹ | +0.029 | −133 | −41 | −161 | −85 | −107 | 1.34×10¹⁷ |

With four different tenths of the k-points left out of the fit, the mean S at 300 K and 10¹⁹ electrons per cm³ is −436.4, −436.4, −436.4 and −436.4.

### Limits

The error bar on a Seebeck coefficient from the bands alone is its largest change when a tenth of the k-points is left out of the fit. That covers the sampling alone, and not the functional or the model. Spin–orbit coupling is left out of S2, though heavy elements make up much of a band edge in the run that relaxed the cell, so that side's mass is uncertain. U − J is 3.4 eV on Cu d, as fixed by matching HSE06's moment in this compound. The moments were started parallel, as in the lowest of the calculated orders that fit this cell, and the cell ended with 4.0 μB. That state is kept at every temperature. That parts the two spins' edges by 66 meV for holes and 901 meV for electrons. Once heat disorders the moments both spins would count alike, which can double a band's effective density of states and add up to (k/e) ln 2 to the size of its Seebeck coefficient. Any open shell's filling is the one in which the run settled, and wasn't compared with others. No power factor is given. Moments that heat has disordered would scatter the carriers and change their bands, which this calculation leaves out. The holes are so heavy that they may hop, and the Seebeck coefficient of a band then doesn't apply. The electrons are so heavy that they may hop, and the Seebeck coefficient of a band then doesn't apply. The bands are taken as rigid, and as they are at 0 K. Whether the crystal can be doped so far, or survives these temperatures, isn't decided here.
